# Simulated properties of Cs3K4Hg9Au2Cl27, polymorph F1 (part 5 of 5)

The nominal charges in Cs3K4Hg9Au2Cl27 are Cs +1, K +1, Hg +2, Au +1 and Cl -1. A structure search gave the polymorphs and their orderings their names. “The learned potential” is the interatomic potential of that search. PET-MAD and PET-OMat are open learned potentials, and are named wherever they're used. These logs supplement a report on the compound, whose other calculations supply the inputs that aren't derived here.

F1-1, one ordering of polymorph F1, as relaxed in r²SCAN+rVV10 with no U, in fractional coordinates:
P1; a 9.210, b 9.327, c 15.559, α 101.5, β 97.2, γ 92.1
Cs 0.130 0.401 0.781
Cs 0.596 0.719 0.344
Cs 0.442 0.281 0.484
K 0.711 0.122 0.194
K 0.784 0.490 0.050
K 0.017 0.995 0.929
K 0.269 0.828 0.635
Hg 0.645 0.421 0.783
Hg 0.228 0.994 0.203
Hg 0.409 0.745 0.025
Hg 0.312 0.389 0.099
Hg 0.877 0.062 0.563
Hg 0.095 0.718 0.337
Hg 0.952 0.433 0.477
Hg 0.487 0.120 0.912
Hg 0.775 0.700 0.644
Au 0.653 0.929 0.781
Au 0.073 0.206 0.335
Cl 0.921 0.739 0.496
Cl 0.357 0.065 0.058
Cl 0.220 0.388 0.306
Cl 0.734 0.364 0.378
Cl 0.990 0.963 0.125
Cl 0.814 0.116 0.769
Cl 0.459 0.046 0.292
Cl 0.833 0.569 0.874
Cl 0.289 0.848 0.434
Cl 0.448 0.275 0.701
Cl 0.896 0.587 0.246
Cl 0.809 0.387 0.623
Cl 0.539 0.646 0.563
Cl 0.628 0.997 0.534
Cl 0.079 0.338 0.015
Cl 0.127 0.120 0.595
Cl 0.550 0.411 0.178
Cl 0.000 0.767 0.736
Cl 0.272 0.690 0.181
Cl 0.496 0.745 0.800
Cl 0.463 0.426 0.942
Cl 0.178 0.710 0.941
Cl 0.261 0.061 0.818
Cl 0.923 0.019 0.359
Cl 0.726 0.144 0.996
Cl 0.181 0.491 0.566
Cl 0.644 0.786 0.103
Cs has 9 or 11 Cl at 3.36–3.99 Å; K has 7 or 8 Cl at 3.03–3.61 Å; Hg has 2 or 4 Cl at 2.30–2.83 Å (uncounted ones from 2.84); Au has 2 Cl at 2.29–2.30 Å.
By those neighbours, the Cs polyhedra share corners, edges and faces with one another and form sheets; the K polyhedra share corners and edges with one another and form sheets; no two Hg share an anion; no two Au share an anion. All the bonds between cations and anions together form a three-dimensional network.

A calculation below may use another cell or other axes, or relax the structure again.

## Surface energies, cleavage and equilibrium shape of Cs₃K₄Hg₉Au₂Cl₂₇, polymorph F1

### Set-up

The slabs are cut from F1-1, the ordering of polymorph F1 that stands for the most weight at 300 K, 51%. Miller indices refer to the conventional P1 cell with a = 9.210, b = 9.327 and c = 15.559 Å, α = 101.5°, β = 97.2° and γ = 92.1°.

A face's energy γ is what it costs to make a unit of its area, found from a slab with two faces: γ = (E_slab − N e_crystal)/2A, where the slab has N atoms and A is the area of one side. It sets which faces a crystal shows, where it cleaves, and how much small particles or thin films pay for their surface.

The many faces and cuts are ranked first in PET-MAD, an open machine-learned potential trained on r²SCAN, with the D3 dispersion correction added. The faces tried are the lattice's densest planes and those whose planes of atoms lie furthest apart. Each is cut between every two planes of atoms, through a plane whose atoms can be shared between the two sides, and along the path that breaks the weakest bonds, which needn't be flat. Every slab has the crystal's own composition. The lowest cuts are relaxed with their middle held, first in their own symmetry and then after a random shake of 0.1 Å.

### The ranking in PET-MAD

| Face | Spacing of lattice planes (Å) | Widest empty space between planes of atoms (Å) | Faces of its kind, with their opposites |
| --- | --- | --- | --- |
| (001) | 15.11 | 0.86 | 2 |
| (010) | 9.12 | 0.74 | 2 |
| (100) | 9.12 | 0.52 | 2 |
| (0 1 −1) | 8.63 | 0.55 | 2 |
| (1 0 −1) | 8.32 | 0.81 | 2 |
| (101) | 7.38 | 0.98 | 2 |
| (011) | 7.18 | 0.47 | 2 |
| (1 −1 0) | 6.66 | 0.56 | 2 |
| (0 1 −2) | 6.51 | 0.67 | 2 |
| (1 1 −1) | 6.32 | 0.33 | 2 |
| (−1 1 2) | 4.87 | 1.57 | 2 |

For the cuts that were relaxed the program returned the following, with energies in J/m². Each relaxation has at most 90 steps, and a shake is kept only if it gains over 0.02 J/m² and 4%. A result is rejected if an atom moves over 3 Å, atoms come too close, the slab swells by 2.4 Å or its surface energy falls below −0.03 J/m², which may also drop a real reconstruction. Broken bonds are counted for one surface cell, whose area is given. A bond's cutoff is put in the widest gap among that pair's distances in the crystal, between 1.15 and 1.4 times the shortest, which gives 2.91 Å for Au–Cl, 2.74 Å for Hg–Cl, 4.28 Å for Cs–Cl and 3.88 Å for K–Cl.

| Face | Atoms | Area (Å²) | Like sides | Broken bonds | Largest move (Å) | As cut | Relaxed | Shaken |
| --- | --- | --- | --- | --- | --- | --- | --- | --- |
| (010) | 45 | 142.2 | no | 5 Cs–Cl, 3 K–Cl | 0.47 | 0.217 | 0.179 | 0.179 |
| (−1 1 2) | 90 | 266.1 | no | 10 Cs–Cl, 9 K–Cl | 1.14 | 0.221 | 0.183 | 0.183 |
| (0 1 −1) | 90 | 150.2 | no | 2 K–Cl, 9 Cs–Cl | 0.64 | 0.245 | 0.183 | 0.183 |
| (001) | 45 | 85.8 | no | 5 Cs–Cl, 3 K–Cl | 0.69 | 0.239 | 0.190 | 0.190 |
| (−1 1 2) | 90 | 266.1 | no | 9 Cs–Cl, 12 K–Cl | 1.26 | 0.240 | 0.198 | 0.198 |
| (0 1 −1) | 90 | 150.2 | no | 6 K–Cl, 3 Cs–Cl | 0.56 | 0.253 | 0.198 | 0.198 |
| (001) | 45 | 85.8 | no | 2 K–Cl, 7 Cs–Cl | 0.76 | 0.237 | 0.199 | 0.199 |
| (010) | 90 | 284.4 | no | 1 Hg–Cl, 11 Cs–Cl, 5 K–Cl | 1.68 | 0.287 | 0.202 | 0.202 |
| (0 1 −1) | 180 | 300.4 | no | 14 Cs–Cl, 10 K–Cl | 1.89 | 0.306 | 0.203 | 0.203 |
| (010) | 45 | 142.2 | no | 6 K–Cl, 4 Cs–Cl | 0.61 | 0.249 | 0.205 | 0.205 |
| (0 1 −1) | 90 | 150.2 | no | 11 Cs–Cl, 2 K–Cl | 0.63 | 0.278 | 0.206 | 0.206 |
| (0 1 −2) | 90 | 199.1 | no | 8 Cs–Cl, 7 K–Cl | 0.66 | 0.285 | 0.209 | 0.209 |
| (1 0 −1) | 90 | 155.9 | no | 6 K–Cl, 6 Cs–Cl | 0.49 | 0.253 | 0.209 | 0.209 |
| (1 −1 0) | 90 | 194.6 | no | 11 Cs–Cl, 7 K–Cl | 0.62 | 0.254 | 0.209 | 0.209 |
| (011) | 90 | 180.6 | no | 6 K–Cl, 8 Cs–Cl | 0.84 | 0.270 | 0.210 | 0.209 |
| (0 1 −2) | 90 | 199.1 | no | 6 K–Cl, 10 Cs–Cl | 0.62 | 0.284 | 0.211 | 0.211 |
| (0 1 −1) | 90 | 150.2 | no | 6 K–Cl, 4 Cs–Cl | 0.67 | 0.281 | 0.212 | 0.212 |
| (−1 1 2) | 90 | 266.1 | no | 9 K–Cl, 12 Cs–Cl | 0.82 | 0.254 | 0.213 | 0.213 |
| (1 0 −1) | 90 | 155.9 | no | 5 K–Cl, 8 Cs–Cl | 0.59 | 0.262 | 0.216 | 0.216 |
| (0 1 −2) | 180 | 398.2 | no | 17 Cs–Cl, 16 K–Cl | 0.67 | 0.285 | 0.217 | 0.217 |
| (010) | 45 | 142.2 | no | 8 Cs–Cl, 4 K–Cl | 0.52 | 0.261 | 0.221 | 0.221 |
| (1 −1 0) | 90 | 194.6 | no | 12 Cs–Cl, 7 K–Cl | 0.62 | 0.302 | 0.235 | 0.235 |
| (1 1 −1) | 90 | 205.1 | no | 9 K–Cl, 10 Cs–Cl | 0.75 | 0.322 | 0.250 | 0.250 |
| (−1 1 2) | 90 | 266.1 | no | 12 Cs–Cl, 12 K–Cl | 1.12 | 0.304 | 0.251 | 0.251 |
| (010) | 90 | 284.4 | no | 1 Hg–Cl, 11 Cs–Cl, 7 K–Cl | 1.72 | 0.343 | 0.252 (cut to 40 steps, as more were rejected) | rejected |
| (−1 1 2) | 90 | 266.1 | no | 12 K–Cl, 12 Cs–Cl | 0.81 | 0.298 | 0.252 | 0.252 |
| (011) | 90 | 180.6 | no | 4 Cs–Cl, 1 Hg–Cl, 10 K–Cl, 1 Au–Cl | 2.04 | 0.498 | 0.262 | rejected |
| (101) | 90 | 175.7 | no | 15 Cs–Cl, 11 K–Cl | 0.73 | 0.344 | 0.263 | 0.263 |
| (−1 1 2) | 180 | 532.2 | no | 1 Hg–Cl, 25 Cs–Cl, 23 K–Cl | 2.81 | 0.350 | 0.270 | 0.270 |
| (1 0 −1) | 90 | 155.9 | no | 1 Hg–Cl, 4 Cs–Cl, 8 K–Cl, 1 Au–Cl | 1.74 | 0.514 | 0.276 | 0.276 |
| (100) | 45 | 142.2 | no | 8 K–Cl, 10 Cs–Cl | 0.68 | 0.323 | 0.277 | 0.277 |
| (011) | 90 | 180.6 | no | 6 K–Cl, 7 Cs–Cl, 1 Hg–Cl, 1 Au–Cl | 1.90 | 0.486 | 0.279 (cut to 40 steps, as more were rejected) | rejected |
| (101) | 90 | 175.7 | no | 17 Cs–Cl, 11 K–Cl | 1.39 | 0.379 | 0.281 | 0.279 |
| (1 −1 0) | 90 | 194.6 | no | 6 Cs–Cl, 9 K–Cl, 1 Hg–Cl | 1.03 | 0.405 | 0.282 (cut to 15 steps, as more were rejected) | rejected |
| (100) | 45 | 142.2 | no | 8 K–Cl, 11 Cs–Cl | 0.65 | 0.328 | 0.282 | 0.282 |
| (011) | 90 | 180.6 | no | 9 K–Cl, 6 Cs–Cl | 0.51 | 0.348 | 0.282 | 0.282 |
| (1 0 −1) | 180 | 311.7 | no | 18 K–Cl, 2 Hg–Cl, 8 Cs–Cl, 2 Au–Cl | 1.77 | 0.541 | 0.283 | 0.283 |
| (1 0 −1) | 90 | 155.9 | no | 7 K–Cl, 6 Cs–Cl | 0.97 | 0.364 | 0.284 | 0.284 |
| (101) | 180 | 351.4 | no | 30 Cs–Cl, 22 K–Cl | 0.91 | 0.372 | 0.285 | 0.285 |
| (0 1 −1) | 90 | 150.2 | no | 12 Cs–Cl, 1 K–Cl | 0.76 | 0.386 | 0.286 | 0.286 |
| (1 −1 0) | 90 | 194.6 | no | 6 K–Cl, 2 Hg–Cl, 11 Cs–Cl | 1.73 | 0.500 | 0.292 | 0.292 |
| (1 1 −1) | 90 | 205.1 | no | 10 K–Cl, 11 Cs–Cl | 2.90 | 0.378 | 0.296 | rejected |
| (001) | 90 | 171.7 | no | 2 Hg–Cl, 8 K–Cl, 6 Cs–Cl | 1.97 | 0.521 | 0.301 | 0.295 |
| (101) | 180 | 351.4 | no | 26 K–Cl, 31 Cs–Cl | 2.66 | 0.440 | 0.316 | 0.316 |
| (1 −1 0) | 180 | 389.2 | no | 12 K–Cl, 22 Cs–Cl, 4 Hg–Cl | 2.83 | 0.510 | 0.321 | rejected |
| (100) | 45 | 142.2 | no | 3 K–Cl, 4 Hg–Cl, 8 Cs–Cl | 2.72 | 0.703 | 0.323 | 0.322 |
| (101) | 90 | 175.7 | no | 15 Cs–Cl, 11 K–Cl | 0.89 | 0.417 | 0.324 | 0.324 |
| (011) | 90 | 180.6 | no | 10 Cs–Cl, 2 Hg–Cl, 5 K–Cl | 1.67 | 0.518 | 0.330 (cut to 40 steps, as more were rejected) | rejected |
| (1 1 −1) | 90 | 205.1 | no | 10 K–Cl, 5 Cs–Cl, 3 Hg–Cl | 2.76 | 0.655 | 0.340 | rejected |
| (1 1 −1) | 90 | 205.1 | no | 10 K–Cl, 3 Hg–Cl, 5 Cs–Cl | 2.18 | 0.667 | 0.342 (cut to 40 steps, as more were rejected) | rejected |
| (1 −1 0) | 90 | 194.6 | no | 9 Cs–Cl, 1 Hg–Cl, 12 K–Cl | 2.31 | 0.497 | 0.346 (cut to 40 steps, as more were rejected) | rejected |
| (001) | 45 | 85.8 | no | 1 Hg–Cl, 4 K–Cl, 3 Cs–Cl | 2.69 | 0.528 | 0.348 | 0.348 |
| (001) | 45 | 85.8 | no | 5 Cs–Cl, 3 K–Cl | 1.42 | 0.479 | 0.352 | 0.352 |
| (001) | 45 | 85.8 | no | 1 Hg–Cl, 7 Cs–Cl, 1 K–Cl | 1.44 | 0.526 | 0.360 | rejected |
| (1 1 −1) | 90 | 205.1 | no | 7 K–Cl, 3 Hg–Cl, 7 Cs–Cl | 2.17 | 0.630 | 0.364 (cut to 40 steps, as more were rejected) | rejected |
| (1 0 −1) | 90 | 155.9 | no | 4 K–Cl, 8 Cs–Cl, 2 Hg–Cl | 2.54 | 0.559 | 0.365 | 0.354 |
| (100) | 90 | 284.4 | no | 6 Hg–Cl, 12 Cs–Cl, 12 K–Cl | 2.83 | 0.678 | 0.391 (cut to 40 steps, as more were rejected) | rejected |
| (100) | 45 | 142.2 | no | 3 Hg–Cl, 6 Cs–Cl, 6 K–Cl | 2.06 | 0.671 | 0.411 (cut to 40 steps, as more were rejected) | rejected |
| (100) | 45 | 142.2 | no | 3 Hg–Cl, 6 Cs–Cl, 6 K–Cl | 2.14 | 0.685 | 0.442 (cut to 40 steps, as more were rejected) | rejected |

A face's best cut is its lowest, though a tie within 5% goes to one with like sides, and then to the one with fewest atoms. The whole ranking took 6.9 core-hours.

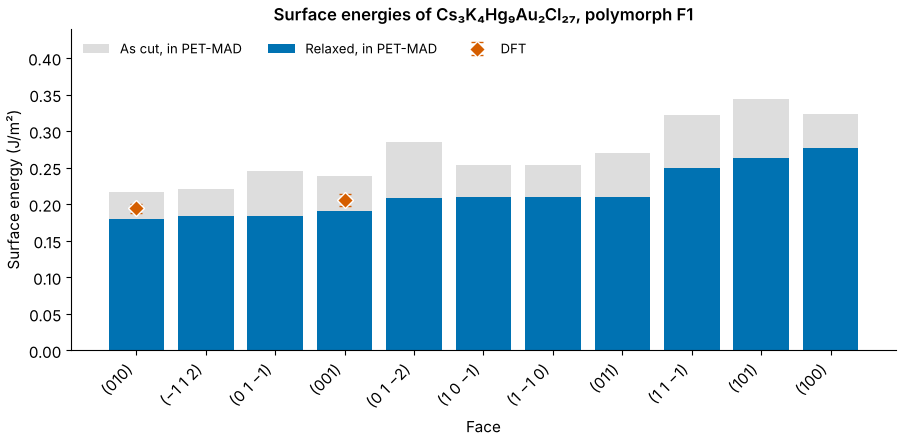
The energy of each face's best cut, before and after relaxing in PET-MAD, and in DFT for the faces that were run there, with their numerical errors where those are larger than the markers.

### The equilibrium shape

By Wulff's construction, the shape of least surface energy for its volume has each face at a distance from the centre in proportion to its γ. A face whose plane lies outside the others' doesn't appear. Where a slab's sides differ, both get their mean energy.

| Face | γ (J/m²) | Share of the area |
| --- | --- | --- |
| (010) | 0.179 | 15% |
| (−1 1 2) | 0.183 | 11% |
| (0 1 −1) | 0.183 | 14% |
| (001) | 0.190 | 17% |
| (0 1 −2) | 0.209 | 4% |
| (1 0 −1) | 0.209 | 15% |
| (1 −1 0) | 0.209 | 10% |
| (011) | 0.210 | 4% |
| (1 1 −1) | 0.250 | 3% |
| (101) | 0.263 | 9% |
| (100) | 0.277 | under 1% |

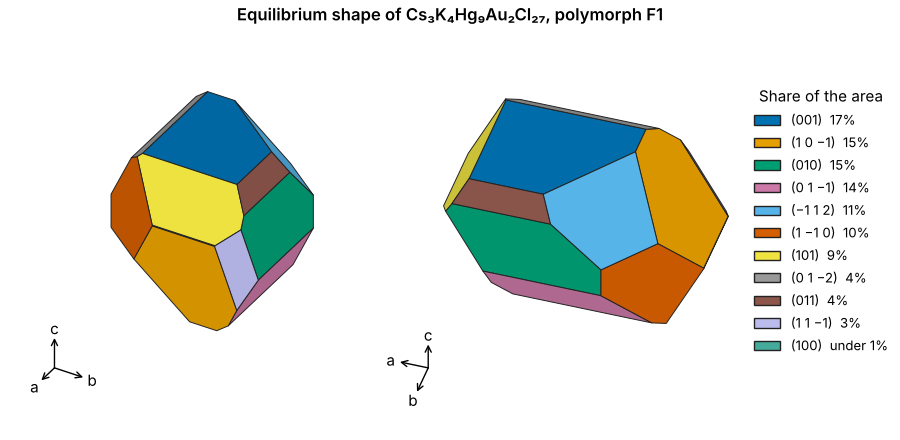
The equilibrium shape by Wulff's construction from PET-MAD's surface energies, seen from two directions. Faces that symmetry makes equal share a colour with their opposites, and the arrows are the cell's edges.

The mean over the area is Σ share × γ = 0.201 J/m², and the faces' spread about it is 12% of that. With the distances in units of γ, the shape has an area of 0.6855 and a volume of 0.04601, so its shape factor A/V^(2/3) is 5.34, against (36π)^(1/3) = 4.84 for a sphere. The crystal has 28.82 Å³ an atom, so a particle whose volume is that of a cube of side L has a surface energy per atom of 12.57 meV/Å² × 5.34 × 28.82 Å³/L, which is 39 meV for 5 nm, 10 meV for 20 nm and 2 meV for 100 nm.

### Slabs in DFT

The faces (010) and (001) are calculated in r²SCAN+rVV10, in VASP with a 600 eV cutoff. Each run starts from PET-MAD's slab. After each DFT point, the next geometry is the least of PET-MAD's energy with its slope corrected to DFT's forces, within 0.2 Å.

#### The (010) face

The slab has 45 atoms in 1 repeat of the crystal, and as cut is 9.0 Å thick between its outermost atoms, with 16.4 Å of vacuum. Its surface cell is 9.210 by 15.559 Å at 82.8°, with an area of 142.18 Å², and its k-mesh is 2×2×1. The cut breaks 5 Cs–Cl bonds and 3 K–Cl bonds in each surface cell. Its two sides differ, so a dipole correction is applied, and the energy is the mean of the two. The 17 atoms nearest the middle are held.

The crystal itself is calculated first, in a cell with the same surface vectors and a 2×2×2 mesh, so that errors of the mesh cancel. VASP printed:

```
  FREE ENERGIE OF THE ION-ELECTRON SYSTEM (eV)
  ---------------------------------------------------
  free  energy   TOTEN  =      -860.15742242 eV

  energy  without entropy=     -860.15742242  energy(sigma->0) =     -860.15742242

 POSITION                                       TOTAL-FORCE (eV/Angst)
 -----------------------------------------------------------------------------------
      8.86484     11.11535      7.76213        -0.001869      0.001355     -0.004689
      2.80869      1.14210      1.61209         0.001690      0.002790      0.003750
      2.89655     13.37452      4.55708        -0.007884     -0.006266     -0.010461
      7.49564     12.21830      4.33880         0.014777     -0.016959      0.005070
     10.48014     15.36356      0.68358         0.002946     -0.004586     -0.010944
      7.56449      5.70212      2.07475        -0.008603     -0.002054     -0.003746
      5.24113     12.94498      1.44193        -0.007407      0.005353      0.000025
      7.37943      4.94984      6.20742        -0.001092      0.009251     -0.018374
      3.12165     12.29114      8.75260        -0.004951      0.002392     -0.001384
      4.27022      7.05836      3.52777         0.003476      0.004490     -0.019332
      9.16709     14.69016      6.37674         0.002927     -0.006598      0.009257
      7.70566      8.47611      4.55174         0.005369      0.001312      0.002587
      5.24726      9.90797      6.91313         0.006916     -0.008042     -0.002180
      6.34568      9.10460      0.99630         0.005752      0.000549     -0.002042
      0.23476      2.33752      4.10388         0.008822     -0.004092      0.007880
      1.57353      8.40658      2.11519        -0.006411      0.007354     -0.005556
      6.17747     15.39591      4.76583        -0.010438      0.000545      0.007659
      9.11717      7.46476      8.01108        -0.015507      0.012849     -0.001886
      3.50800     15.87911      7.31295         0.000956     -0.001806      0.000444
      4.35481      6.43202      7.81078         0.012361      0.004569      0.008190
      3.88749      3.62929      4.90903        -0.001226      0.000802     -0.008565
      1.16832      4.18979      7.49148         0.008679     -0.000991     -0.003772
      2.38964      4.84070      1.57319         0.002459     -0.006119      0.005844
      9.39498     11.85029      1.19358         0.005806      0.004254      0.005772
      6.30127      2.26175      2.33191        -0.009100      0.004626      0.004942
      1.99805      9.55615      5.50179        -0.010699      0.009849     -0.002494
      5.11669      1.83243      8.19174        -0.006418      0.010343      0.000090
      7.72308     14.59733      2.12768        -0.001178     -0.001656      0.003159
      6.60942      2.08535      5.48518         0.003005      0.000731      0.005438
      9.16175      3.00531      0.97147        -0.000485      0.000459     -0.000830
      2.55285      9.14579      8.57484         0.001271      0.004010      0.001610
      1.13687      6.06449      4.68069         0.000212      0.001926      0.001414
      6.17191     13.43238      7.57275        -0.001040     -0.002148     -0.001309
      4.63337     10.41713      3.57854         0.001072      0.000160     -0.003583
      6.12064      5.15754      0.36785        -0.005516     -0.010104     -0.007001
      1.54425     12.57908      2.89441         0.000554      0.006405      0.003362
      5.86974      6.07297      4.85936        -0.007721     -0.012472      0.045074
      3.30195     14.20981      0.96902         0.012622     -0.005677      0.014342
      3.11593      2.96982      7.81529        -0.010054     -0.012820      0.004915
      2.20652      1.14319      4.56359         0.001269      0.004706     -0.009175
      8.56222      8.78820      1.58047        -0.006826     -0.013291      0.007639
      1.56828     13.53587      7.56967         0.006019      0.002567     -0.014655
      9.28833     10.82178      4.97162        -0.002163      0.005691     -0.004148
      4.27003      3.50713      2.11468         0.005277      0.002517     -0.011320
      7.24091      8.75689      7.40526         0.012349      0.003828     -0.001019
 -----------------------------------------------------------------------------------
    total drift:                                0.000449     -0.003957     -0.006433
```

Its 45 atoms have −860.1574 eV, or −19.11461 eV each, and its largest force is 0.047 eV/Å. Those leftover forces are taken off the slab's, and the work that they do is added back to its energy, so that only the face moves the atoms.

The slab's point 1:

```
       N       E                     dE             d eps       ncg     rms          rms(c)
DAV:   1    -0.856724702795E+03   -0.85672E+03   -0.10274E+01  3075   0.128E+01    0.731E+00
DAV:   2    -0.856712713188E+03    0.11990E-01   -0.70366E-01  3720   0.362E+00    0.638E+00
DAV:   3    -0.856672576730E+03    0.40136E-01   -0.14988E-01  4155   0.237E+00    0.395E+00
DAV:   4    -0.856675437309E+03   -0.28606E-02   -0.15861E-01  4260   0.162E+00    0.153E+00
DAV:   5    -0.856668143162E+03    0.72941E-02   -0.55589E-02  3930   0.173E+00    0.617E-01
DAV:   6    -0.856668804830E+03   -0.66167E-03   -0.16946E-02  3675   0.351E-01    0.369E-01
DAV:   7    -0.856666966541E+03    0.18383E-02   -0.31419E-03  4020   0.470E-01    0.230E-01
DAV:   8    -0.856666709828E+03    0.25671E-03   -0.17032E-03  3675   0.163E-01    0.153E-01
DAV:   9    -0.856667169194E+03   -0.45937E-03   -0.40913E-04  3720   0.125E-01    0.771E-02
DAV:  10    -0.856667749078E+03   -0.57988E-03   -0.25689E-04  3015   0.751E-02    0.513E-02
DAV:  11    -0.856668316657E+03   -0.56758E-03   -0.25306E-04  3225   0.532E-02    0.401E-02
DAV:  12    -0.856669025039E+03   -0.70838E-03   -0.16528E-04  2625   0.577E-02    0.231E-02
DAV:  13    -0.856670041840E+03   -0.10168E-02   -0.42770E-04  3060   0.721E-02    0.251E-02
DAV:  14    -0.856670315653E+03   -0.27381E-03   -0.22538E-04  3015   0.404E-02    0.240E-02
DAV:  15    -0.856670456714E+03   -0.14106E-03   -0.15046E-05  1740   0.200E-02    0.199E-02
DAV:  16    -0.856670693841E+03   -0.23713E-03   -0.49422E-05  2265   0.221E-02    0.132E-02
DAV:  17    -0.856670839037E+03   -0.14520E-03   -0.21084E-05  1995   0.179E-02    0.105E-02
DAV:  18    -0.856670956571E+03   -0.11753E-03   -0.17152E-05  1860   0.179E-02    0.964E-03
DAV:  19    -0.856671111526E+03   -0.15496E-03   -0.54465E-05  2400   0.212E-02    0.580E-03
DAV:  20    -0.856671156058E+03   -0.44532E-04   -0.87863E-06  1860   0.144E-02    0.452E-03
DAV:  21    -0.856671183579E+03   -0.27521E-04   -0.62960E-06  1710   0.137E-02    0.522E-03
DAV:  22    -0.856671201533E+03   -0.17955E-04   -0.64480E-06  1815   0.126E-02    0.390E-03
DAV:  23    -0.856671217451E+03   -0.15918E-04   -0.66113E-06  1710   0.136E-02    0.474E-03
DAV:  24    -0.856671226985E+03   -0.95341E-05   -0.41931E-06  1770   0.112E-02
   1 F= -.85667123E+03 E0= -.85667123E+03  d E =-.118311E-34

  FREE ENERGIE OF THE ION-ELECTRON SYSTEM (eV)
  ---------------------------------------------------
  free  energy   TOTEN  =      -856.67122699 eV

  energy  without entropy=     -856.67122699  energy(sigma->0) =     -856.67122699

 dipolmoment           0.000000      0.000000     -0.850117 electrons x Angstroem

 POSITION                                       TOTAL-FORCE (eV/Angst)
 -----------------------------------------------------------------------------------
      9.12746     14.71361      8.18285         0.061398     -0.062269      0.048779
      5.18319      9.97002      8.44920         0.065927     -0.008949      0.022839
      1.49829      0.35897      9.23552         0.027243      0.009389      0.040287
      1.28354      4.32225      9.12519         0.021792     -0.054197      0.002661
      8.86498     10.89858      9.61243        -0.009228      0.017371      0.012680
      4.35940      6.43654      9.65442         0.026731      0.013076      0.057767
      8.81308      7.25927      9.53143        -0.033244      0.033865      0.001500
      5.00411      1.72329      9.87948        -0.009370      0.020578     -0.004925
      3.04766     12.21221     10.48520        -0.004267      0.014094      0.009712
      8.19523      1.84541     11.61729        -0.130095      0.097416      0.142331
      6.00101     11.02367     11.93002        -0.189727      0.041859      0.026909
      9.05031     13.76936     12.12729        -0.039988     -0.050848      0.129594
      4.89646     14.86405     12.37564         0.173921     -0.191792      0.268917
      2.04497      6.75977     12.50690        -0.165041      0.054939     -0.022389
      2.46402      3.06117     12.54580         0.019002      0.063760      0.185673
      7.21982      7.62119     13.00846         0.184985      0.014243      0.104513
     10.43880     10.32566     13.04890         0.120173     -0.038280      0.145612
      5.95660      4.18082     13.26562         0.099316     -0.104543      0.018372
      3.92555      8.97743     14.46148         0.094855      0.084419      0.018925
      9.12340      4.11076     15.19965         0.024300     -0.008148     -0.002172
      7.35982     14.21891     15.63844         0.041244     -0.025354      0.008114
      7.42077     10.39702     15.50537        -0.027277      0.014666      0.025026
      2.46887     15.37248     15.50649         0.004991     -0.031776     -0.021977
      3.90539      1.75084     15.89744        -0.072121      0.002492      0.000242
      3.49683      5.47850     15.81449        -0.033229     -0.011221     -0.027160
      1.68197     11.42978     16.70940        -0.055849      0.023094     -0.014590
      7.07635      6.80133     17.02865        -0.006300      0.080316     -0.047079
      2.32038      9.04084     10.16773         0.010774      0.012746     -0.030321
      8.81708      4.92438     11.90518         0.062365     -0.075709     -0.167727
      5.43817      1.07918     13.06139        -0.034064     -0.031899     -0.161094
      6.11086      3.95812     16.30817        -0.006877      0.010339      0.037510
      6.15005     13.47123      9.38014         0.008483     -0.006387     -0.042690
      4.41233     12.40861     14.68056        -0.003631     -0.019640     -0.002675
     10.06244      7.91984     15.57848        -0.000756      0.013171     -0.022659
      5.77597      7.07662     11.30156        -0.128112     -0.002864      0.051264
     10.40953     14.49815     13.82812        -0.057388      0.062227     -0.085500
      7.09140      8.82663      9.15938        -0.010497      0.017936      0.056056
     10.67048     13.53183      9.41537        -0.049822      0.023755     -0.036897
      3.03620      2.87882      9.49849        -0.065651     -0.016291      0.077053
      1.01703      0.69166     11.90273        -0.084712     -0.096134     -0.294560
      8.21755     10.70727     12.51418         0.034503      0.032470     -0.195569
      3.92536      5.42621     13.04839         0.005686      0.141434     -0.130079
      1.99874      3.01591     15.33386         0.048334      0.027632     -0.088321
      5.79637      8.11603     15.54492         0.042291     -0.044494     -0.006661
      9.09758     12.70043     15.95485         0.038931     -0.046491     -0.087291
 -----------------------------------------------------------------------------------
    total drift:                               -0.004449      0.000515      0.015911
```

The slab's point 2, which is its lowest:

```
       N       E                     dE             d eps       ncg     rms          rms(c)
DAV:   1    -0.844226191012E+03   -0.84423E+03   -0.35114E+02  3270   0.122E+02    0.360E+01
DAV:   2    -0.856182186758E+03   -0.11956E+02   -0.12020E+02  3435   0.290E+01    0.676E+00
DAV:   3    -0.856710129797E+03   -0.52794E+00   -0.61860E+00  3930   0.872E+00    0.576E+00
DAV:   4    -0.856735054794E+03   -0.24925E-01   -0.34022E-01  4215   0.235E+00    0.530E+00
DAV:   5    -0.856717874721E+03    0.17180E-01   -0.24149E-02  3630   0.640E-01    0.451E+00
DAV:   6    -0.856691570196E+03    0.26305E-01   -0.95807E-02  3660   0.157E+00    0.160E+00
DAV:   7    -0.856695557247E+03   -0.39871E-02   -0.43620E-02  3780   0.605E-01    0.926E-01
DAV:   8    -0.856695365330E+03    0.19192E-03   -0.75439E-03  4185   0.377E-01    0.826E-01
DAV:   9    -0.856696059341E+03   -0.69401E-03   -0.27185E-03  3375   0.344E-01    0.385E-01
DAV:  10    -0.856695974737E+03    0.84603E-04   -0.12120E-03  3870   0.156E-01    0.272E-01
DAV:  11    -0.856695996945E+03   -0.22207E-04   -0.37595E-04  3615   0.934E-02    0.115E-01
DAV:  12    -0.856696040804E+03   -0.43860E-04   -0.12402E-04  2985   0.453E-02    0.514E-02
DAV:  13    -0.856696080939E+03   -0.40135E-04   -0.63616E-05  2805   0.281E-02    0.367E-02
DAV:  14    -0.856696101440E+03   -0.20501E-04   -0.75391E-06  1695   0.165E-02    0.316E-02
DAV:  15    -0.856696150380E+03   -0.48939E-04   -0.16304E-05  1770   0.233E-02    0.157E-02
DAV:  16    -0.856696184930E+03   -0.34550E-04   -0.14151E-05  1860   0.187E-02    0.953E-03
DAV:  17    -0.856696204457E+03   -0.19527E-04   -0.74314E-06  1665   0.158E-02    0.921E-03
DAV:  18    -0.856696222870E+03   -0.18413E-04   -0.59500E-06  1680   0.148E-02    0.650E-03
DAV:  19    -0.856696253078E+03   -0.30209E-04   -0.92042E-06  1695   0.144E-02    0.713E-03
DAV:  20    -0.856696282347E+03   -0.29268E-04   -0.10704E-05  1800   0.161E-02    0.723E-03
DAV:  21    -0.856696289309E+03   -0.69623E-05   -0.63231E-06  1740   0.132E-02
   1 F= -.85669629E+03 E0= -.85669629E+03  d E =-.983441E-16

  FREE ENERGIE OF THE ION-ELECTRON SYSTEM (eV)
  ---------------------------------------------------
  free  energy   TOTEN  =      -856.69628931 eV

  energy  without entropy=     -856.69628931  energy(sigma->0) =     -856.69628931

 dipolmoment           0.000000      0.000000     -0.808279 electrons x Angstroem

 POSITION                                       TOTAL-FORCE (eV/Angst)
 -----------------------------------------------------------------------------------
      9.15390     14.68706      8.18371         0.008648     -0.009040      0.009894
      5.19531      9.98910      8.48809         0.017713      0.001362      0.002865
      1.51947      0.35346      9.24736         0.003399     -0.001807     -0.001580
      1.24687      4.28292      9.15437         0.007666     -0.016309     -0.004526
      8.87179     10.92539      9.62339         0.001270      0.005268     -0.001184
      4.34819      6.43304      9.66955         0.011915      0.003223      0.010039
      8.82164      7.28603      9.57433        -0.005820      0.011242      0.004627
      5.00737      1.73560      9.89669        -0.005756      0.013145     -0.002401
      3.06131     12.22159     10.52766        -0.004745      0.005380      0.004179
      8.19523      1.84541     11.61729        -0.121787      0.087350      0.140641
      6.00101     11.02367     11.93002        -0.176660      0.044788      0.021686
      9.05031     13.76936     12.12729        -0.057249     -0.045540      0.113068
      4.89646     14.86405     12.37564         0.184065     -0.189885      0.269119
      2.04497      6.75977     12.50690        -0.157321      0.055786     -0.038780
      2.46402      3.06117     12.54580         0.025639      0.067040      0.159268
      7.21982      7.62119     13.00846         0.202833      0.016276      0.091425
     10.43880     10.32566     13.04890         0.107505     -0.032920      0.128732
      5.95660      4.18082     13.26562         0.078581     -0.090213      0.038378
      3.92555      8.97743     14.46148         0.077759      0.077954     -0.012496
      9.10989      4.11492     15.17218         0.006287     -0.003454      0.002618
      7.39476     14.21777     15.59598         0.006893     -0.022879     -0.000292
      7.38913     10.41286     15.50126         0.006182      0.005575      0.005687
      2.49079     15.35039     15.49882        -0.008487     -0.008977     -0.014978
      3.88101      1.75055     15.89291        -0.010352     -0.006337      0.002254
      3.46880      5.48021     15.80585         0.003101     -0.002780     -0.012611
      1.67478     11.37903     16.66594        -0.011409      0.014569     -0.009385
      7.09621      6.82775     17.01501        -0.009263      0.011840     -0.022444
      2.34193      9.05538     10.14606         0.001801      0.008690      0.003737
      8.81708      4.92438     11.90518         0.056364     -0.081075     -0.156948
      5.43817      1.07918     13.06139        -0.034634     -0.039225     -0.146575
      6.08938      3.97559     16.32800        -0.001782      0.003116      0.010012
      6.15713     13.47600      9.35257        -0.001237      0.000530     -0.001928
      4.41969     12.40282     14.68564         0.001217      0.000123     -0.000127
     10.05893      7.93152     15.55689        -0.002434      0.003924     -0.001858
      5.77597      7.07662     11.30156        -0.131600     -0.002462      0.091565
     10.40953     14.49815     13.82812        -0.011520      0.047727     -0.109638
      7.09404      8.84982      9.22428         0.010164      0.007016      0.003696
     10.67208     13.51369      9.44414         0.004830     -0.000384     -0.017475
      3.01139      2.85557      9.54015        -0.015845     -0.013785      0.011070
      1.01703      0.69166     11.90273        -0.099673     -0.123641     -0.260077
      8.21755     10.70727     12.51418         0.034619      0.043068     -0.179074
      3.92536      5.42621     13.04839         0.012100      0.150146     -0.138124
      1.99453      3.03169     15.29858         0.003939      0.003632     -0.007224
      5.80422      8.10622     15.51855         0.003899     -0.002963      0.020448
      9.11749     12.66345     15.86769        -0.010815      0.004905     -0.005286
 -----------------------------------------------------------------------------------
    total drift:                               -0.005495      0.011486      0.057605
```

The whole job in r²SCAN+rVV10, with the crystal's run, took 89 minutes on a machine with 60 CPU cores. For each point the relaxation's driver returned the following. Its force is the largest on a free atom, after the crystal's are taken off.

| Point | Energy (eV) | Work added back (eV) | Largest force (eV/Å) | Surface energy (J/m²) | Expected further fall (J/m²) | Electronic cycles |
| --- | --- | --- | --- | --- | --- | --- |
| 1 | −856.6712 | −0.0056 | 0.106 | 0.1961 | 0.0012 | 24 |
| 2 | −856.6963 | −0.0048 | 0.015 | 0.1947 | 0.0000 | 21 |

At the lowest point, γ = (E_slab + W − N e_crystal)/2A = (−856.6963 + (−0.0048) − 45 × (−19.11461))/(2 × 142.18) = 0.01216 eV/Å², or 0.195 J/m². PET-MAD gave 0.179. The largest force on a held atom is 0.38 eV/Å. The relaxation ends here, since the forces on free atoms are under 0.04 eV/Å.

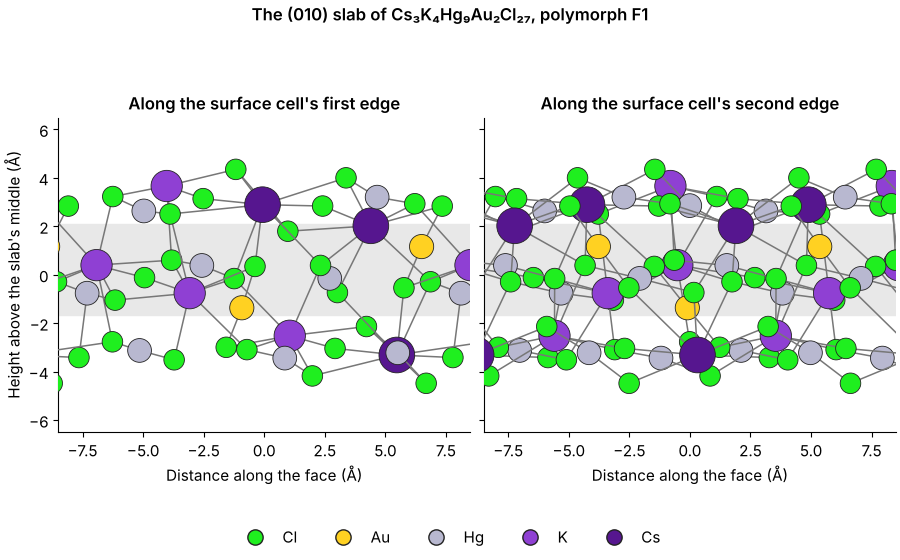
The (010) slab at its lowest point in DFT, seen edge on from two directions, with vacuum above and below. The grey band spans the atoms that were held where the crystal has them.

To test the thickness, the same cut is relaxed in PET-MAD with more repeats and a deeper skin of free atoms, in the cut's own symmetry. It returned:

| Atoms | Thickness (Å) | Energy (eV) | Crystal's energy per atom (eV) | γ (J/m²) |
| --- | --- | --- | --- | --- |
| 45 | 8.95 | −127.2551 | −2.898634 | 0.1794 |
| 90 | 18.07 | −257.7694 | −2.898634 | 0.1751 |
| 135 | 27.19 | −388.2401 | −2.898634 | 0.1733 |

To test the mesh, the first point is run again on 3×3×1, with the crystal on 3×3×3. The crystal's energy and then the slab's:

```
  FREE ENERGIE OF THE ION-ELECTRON SYSTEM (eV)
  ---------------------------------------------------
  free  energy   TOTEN  =      -860.15940708 eV

  energy  without entropy=     -860.15940708  energy(sigma->0) =     -860.15940708

  FREE ENERGIE OF THE ION-ELECTRON SYSTEM (eV)
  ---------------------------------------------------
  free  energy   TOTEN  =      -856.67207924 eV

  energy  without entropy=     -856.67207924  energy(sigma->0) =     -856.67207924
```

With −0.0056 eV of work added back, they give 0.1962 J/m² against 0.1961, a change of +0.0001.

Once relaxed it has Cl outermost. The atom that moved most is Cl 7, by 0.43 Å. The atoms are numbered in the order of VASP's output. In the table x and y lie in the face and z is the height above the slab's middle, all in Å. The move is from the atom's place in the crystal, and a positive outward move is away from the middle. Neighbours are counted out to the bonds' cutoffs.

| Atom | x | y | z | Move | Outward | Neighbours in the crystal, as cut and relaxed |
| --- | --- | --- | --- | --- | --- | --- |
| Cl 1 | 9.154 | 14.687 | −4.482 | 0.015 | +0.006 | 3, 2, 2 |
| Cl 2 | 5.195 | 9.989 | −4.177 | 0.257 | +0.238 | 4, 3, 3 |
| Cl 3 | 1.519 | 0.353 | −3.418 | 0.158 | −0.121 | 1, 1, 2 |
| Cl 4 | 1.247 | 4.283 | −3.511 | 0.194 | +0.150 | 3, 2, 2 |
| Cl 5 | 8.872 | 10.925 | −3.042 | 0.196 | −0.048 | 2, 2, 2 |
| Cl 6 | 4.348 | 6.433 | −2.996 | 0.046 | −0.046 | 2, 2, 2 |
| Cl 7 | 8.822 | 7.286 | −3.091 | 0.426 | +0.250 | 4, 3, 3 |
| Cl 8 | 5.007 | 1.736 | −2.769 | 0.182 | +0.108 | 4, 3, 3 |
| Cl 9 | 3.061 | 12.222 | −2.138 | 0.100 | +0.038 | 4, 4, 3 |
| Cl 10 | 8.195 | 1.845 | −1.048 | held |  | 3, 3, 3 |
| Cl 11 | 6.001 | 11.024 | −0.736 | held |  | 3, 3, 3 |
| Cl 12 | 9.050 | 13.769 | −0.538 | held |  | 3, 3, 3 |
| Cl 13 | 4.896 | 14.864 | −0.290 | held |  | 4, 4, 4 |
| Cl 14 | 2.045 | 6.760 | −0.159 | held |  | 4, 4, 4 |
| Cl 15 | 2.464 | 3.061 | −0.120 | held |  | 2, 2, 2 |
| Cl 16 | 7.220 | 7.621 | 0.343 | held |  | 3, 3, 3 |
| Cl 17 | 10.439 | 10.326 | 0.383 | held |  | 4, 4, 4 |
| Cl 18 | 5.957 | 4.181 | 0.600 | held |  | 4, 4, 4 |
| Cl 19 | 3.926 | 8.977 | 1.796 | held |  | 3, 3, 3 |
| Cl 20 | 9.110 | 4.115 | 2.507 | 0.196 | +0.135 | 4, 4, 4 |
| Cl 21 | 7.395 | 14.218 | 2.930 | 0.413 | +0.323 | 4, 3, 3 |
| Cl 22 | 7.389 | 10.413 | 2.836 | 0.037 | +0.016 | 2, 2, 2 |
| Cl 23 | 2.491 | 15.350 | 2.833 | 0.084 | +0.008 | 2, 2, 2 |
| Cl 24 | 3.881 | 1.751 | 3.227 | 0.232 | +0.193 | 4, 3, 3 |
| Cl 25 | 3.469 | 5.480 | 3.140 | 0.107 | −0.037 | 2, 2, 2 |
| Cl 26 | 1.675 | 11.379 | 4.000 | 0.251 | +0.230 | 4, 3, 3 |
| Cl 27 | 7.096 | 6.828 | 4.349 | 0.146 | −0.126 | 3, 3, 3 |
| K 28 | 2.342 | 9.055 | −2.520 | 0.334 | +0.242 | 8, 7, 7 |
| K 29 | 8.817 | 4.924 | −0.760 | held |  | 8, 8, 8 |
| K 30 | 5.438 | 1.079 | 0.396 | held |  | 8, 8, 8 |
| K 31 | 6.089 | 3.976 | 3.662 | 0.200 | −0.091 | 7, 5, 5 |
| Cs 32 | 6.157 | 13.476 | −3.313 | 0.057 | +0.033 | 11, 9, 9 |
| Cs 33 | 4.420 | 12.403 | 2.020 | 0.227 | +0.173 | 10, 9, 8 |
| Cs 34 | 10.059 | 7.932 | 2.891 | 0.096 | −0.058 | 11, 9, 9 |
| Au 35 | 5.776 | 7.077 | −1.364 | held |  | 2, 2, 2 |
| Au 36 | 10.410 | 14.498 | 1.163 | held |  | 2, 2, 2 |
| Hg 37 | 7.094 | 8.850 | −3.441 | 0.174 | −0.006 | 2, 2, 2 |
| Hg 38 | 10.672 | 13.514 | −3.221 | 0.125 | −0.061 | 2, 2, 2 |
| Hg 39 | 3.011 | 2.856 | −3.125 | 0.178 | +0.088 | 2, 2, 2 |
| Hg 40 | 1.017 | 0.692 | −0.763 | held |  | 2, 2, 3 |
| Hg 41 | 8.218 | 10.707 | −0.151 | held |  | 2, 2, 2 |
| Hg 42 | 3.925 | 5.426 | 0.383 | held |  | 2, 2, 2 |
| Hg 43 | 1.995 | 3.032 | 2.633 | 0.241 | −0.199 | 2, 2, 2 |
| Hg 44 | 5.804 | 8.106 | 2.853 | 0.408 | −0.275 | 2, 2, 2 |
| Hg 45 | 9.117 | 12.663 | 3.202 | 0.194 | −0.038 | 2, 2, 2 |

These are the cut slab's bonds that have an atom within 2 Å of the outermost ones, with the same pairs of atoms after relaxing.

| Bond | Count | Mean and range as cut (Å) | Relaxed (Å) |
| --- | --- | --- | --- |
| Au–Cl | 2 | 2.289 (2.29) | 2.269 (2.26 to 2.28) |
| Hg–Cl | 12 | 2.337 (2.30 to 2.36) | 2.332 (2.30 to 2.36) |
| Cs–Cl | 22 | 3.625 (3.37 to 3.99) | 3.635 (3.43 to 4.02) |
| K–Cl | 18 | 3.226 (3.05 to 3.60) | 3.272 (3.07 to 3.43) |

The surface stress f is the face's pull on the crystal along it. VASP printed these stresses for the slab's lowest point and then for the crystal, where a negative one is tension. x and y are those of the coordinates above, in which the surface cell's edges are (9.210, 0.000) and (1.940, 15.437) Å.

```
  Direction    XX          YY          ZZ          XY          YZ          ZX
  in kB      -0.98713    -1.82609    -0.38963     0.02743     0.13038     0.22475

  Direction    XX          YY          ZZ          XY          YZ          ZX
  in kB      -0.63684    -0.40754    -0.58756     0.13468     0.02980    -0.14524
```

With the slab's cell of 3601.5 Å³, and the 1296.7 Å³ that its atoms fill in the crystal, f = −0.01 (σ_slab V_slab − σ_crystal V_crystal)/2A in N/m. So f_xx = −0.01 × (−0.987 × 3601.5 − (−0.637) × 1296.7)/(2 × 142.18) = 0.10 N/m, and likewise f_yy = 0.21 and f_xy = 0.00. Its principal values are 0.10 and 0.21 N/m. A positive value means that the face would shrink, and each is the mean of the slab's two sides.

At point 1, one step from the lowest, the slab's stress was:

```
  Direction    XX          YY          ZZ          XY          YZ          ZX
  in kB      -1.43654    -2.16545    -0.94509     0.04587     0.20640     0.12769
```

That step changes a principal value by at most 0.06 N/m.

At the starting geometry the slab's stress and the crystal's on the finer mesh were:

```
  Direction    XX          YY          ZZ          XY          YZ          ZX
  in kB      -1.44145    -2.16777    -0.95660     0.04430     0.20538     0.12835

  Direction    XX          YY          ZZ          XY          YZ          ZX
  in kB      -0.63586    -0.40060    -0.59520     0.12587     0.02568    -0.14257
```

There f_xx, f_yy and f_xy are 0.15, 0.26 and 0.00 N/m on the usual mesh, and 0.15, 0.26 and 0.00 on the finer. The largest change of a principal value is 0.00 N/m.

The error bar of this face's principal stresses, in N/m, is 0.057 for the last step and 0.001 for the mesh, which combine as √(0.057² + 0.001²) = 0.057. It leaves out the thickness and the held atoms.

By Tersoff and Hamann's rule, an STM's current follows the density of the states between the Fermi level and the bias, at the tip. The tip is set to follow the density that those states have on average 2.5 Å above the outermost atom, or 8 times their largest near 5 Å if that is more. From VASP's partial densities the program returned:

| States | Window on the slab's zero (eV) | Levels in it | Density followed (e/Å³) | Lowest and highest tip (Å) | Corrugation (Å) |
| --- | --- | --- | --- | --- | --- |
| filled | −4.40 to −3.89 | 36 | 6.40e−06 | −0.64 and 2.80 | at least 3.44 |
| empty | −1.22 to −0.71 | 9 | 2.98e−05 | 1.03 and 3.41 | 2.38 |

The tip is kept between −2.0 and 5 Å. An image that rests on few levels depends on the k-mesh. A crystal with a gap would have to be doped, or be a thin film on a conductor, to be imaged.

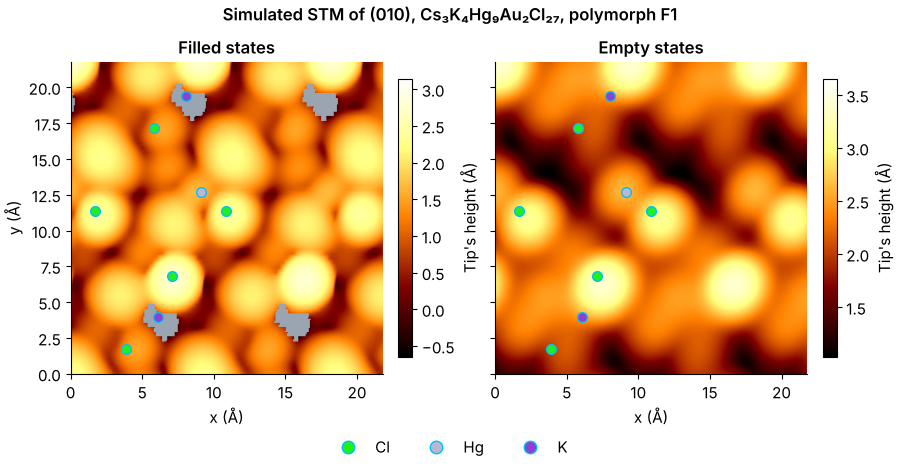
The (010) slab's upper side in a simulated constant-current STM, from its filled and empty states within 0.5 eV of the gap. Heights are from the outermost atom, and the atoms within 1.2 Å of that are marked in the left half. In the grey areas the tip came within 1.5 Å of an atom, or within 0.15 Å of its lowest allowed height, before it reached that current, and gaps of under about 1 Å between such areas are grey too.

#### The (001) face

The slab has 45 atoms in 1 repeat of the crystal, and as cut is 15.8 Å thick between its outermost atoms, with 16.4 Å of vacuum. Its surface cell is 9.210 by 9.327 Å at 92.1°, with an area of 85.84 Å², and its k-mesh is 2×2×1. The cut breaks 5 Cs–Cl bonds and 3 K–Cl bonds in each surface cell. Its two sides differ, so a dipole correction is applied, and the energy is the mean of the two. The 17 atoms nearest the middle are held.

The crystal itself is calculated first, in a cell with the same surface vectors and a 2×2×2 mesh, so that errors of the mesh cancel. VASP printed:

```
  FREE ENERGIE OF THE ION-ELECTRON SYSTEM (eV)
  ---------------------------------------------------
  free  energy   TOTEN  =      -860.15743691 eV

  energy  without entropy=     -860.15743691  energy(sigma->0) =     -860.15743691

 POSITION                                       TOTAL-FORCE (eV/Angst)
 -----------------------------------------------------------------------------------
      5.32902      2.13474     12.44013        -0.001254     -0.004065     -0.002193
      0.86844      6.56171      5.82691        -0.000318      0.004653     -0.002445
     -0.63926     -0.53646      9.56942        -0.007363     -0.011757      0.004271
      3.95982     -0.98814     10.65592         0.015316      0.001832      0.017966
      6.59966      5.40277      6.82543         0.001977     -0.011288      0.001933
      5.62425      7.95339      1.45986        -0.009638     -0.003787      0.001253
      1.36065      5.64687      9.34834        -0.006974      0.000724     -0.005277
      5.78386      2.52244      3.04696        -0.000301     -0.016600     -0.012928
     -0.41416      3.34609     11.49347        -0.005070     -0.001880     -0.003511
      2.67464      0.33436      0.43187         0.003145     -0.017604     -0.008351
      5.63128      1.51511      8.65666         0.004325      0.007648      0.008510
      4.16985     -1.55029     14.36177         0.004184      0.002803     -0.000544
      1.71145      1.05532     13.44682         0.007301     -0.004545      0.006915
      2.46520      4.42003     13.01467         0.004673     -0.001413     -0.001000
      7.84913     -0.07392      5.17017         0.007388      0.006960      0.005868
      6.90299      5.37122     13.92811        -0.007862     -0.003565     -0.008375
      2.64166      0.08403      7.63433        -0.011228      0.007473      0.000636
      7.52160      4.80529      0.95732        -0.014536      0.001302     -0.012597
     -0.02781      2.67607      7.68595         0.001371      0.000562      0.002304
      2.75924      4.39663      1.92668         0.011005      0.008976     -0.003416
      2.29192      0.97997      4.07187        -0.000346     -0.008074     -0.002328
     -0.42725      3.62249      4.05512         0.009014     -0.004521      0.000397
      0.44939      7.28521      2.19955         0.001777      0.004281      0.007277
      5.51449      5.17843     10.36843         0.006893      0.006232     -0.002767
      4.36103      7.49665      4.87946        -0.009769      0.006152     -0.003968
     -1.53776     -0.39821     13.50049        -0.010400     -0.001273     -0.010437
      3.52112      3.82235      6.50615        -0.005679      0.001789     -0.009724
      3.84259      6.65815      7.87259        -0.001213      0.002745      0.002249
      5.01385      1.22586      5.70136         0.002729      0.005131      0.000120
      7.22151      6.31846      3.87171        -0.000266     -0.000756     -0.000586
     -0.98296      2.52449     14.53481         0.001374      0.002371     -0.003562
      8.75124      1.25793      1.64184         0.000248      0.001690     -0.001564
      2.63610      2.42650     10.13375        -0.000975     -0.001723      0.001887
      1.09755     -2.10297     12.26196         0.001138     -0.003509     -0.000829
      4.18040      6.17094      1.64131        -0.004358     -0.008928      0.008622
      6.87371      6.99288     10.00547        -0.001343      0.004905     -0.005217
      4.27417      1.43453      1.67033        -0.006304      0.042412      0.021533
     -0.57854      5.44452      8.01323         0.013715      0.013380      0.008912
      1.52036      3.68815      5.31561        -0.008724      0.003059      0.013625
      0.61095      0.13002      6.43357         0.003220     -0.009280     -0.006848
      4.68174      4.92653     13.44457        -0.008779      0.004488      0.013986
      7.24240      2.44480     10.03184         0.006107     -0.013310     -0.005279
      5.75251     -0.65643     12.15282        -0.001618     -0.002486     -0.005928
      2.32979      7.54051      3.61603         0.005888     -0.010351     -0.004871
      3.70510      1.29989     14.67456         0.011533     -0.000851     -0.003718
 -----------------------------------------------------------------------------------
    total drift:                                0.000638     -0.002599      0.001164
```

Its 45 atoms have −860.1574 eV, or −19.11461 eV each, and its largest force is 0.048 eV/Å. Those leftover forces are taken off the slab's, and the work that they do is added back to its energy, so that only the face moves the atoms.

The slab's point 1:

```
       N       E                     dE             d eps       ncg     rms          rms(c)
DAV:   1    -0.857963039254E+03   -0.85796E+03   -0.96485E+00  3030   0.130E+01    0.697E+00
DAV:   2    -0.857983166359E+03   -0.20127E-01   -0.85555E-01  3690   0.383E+00    0.618E+00
DAV:   3    -0.857952031243E+03    0.31135E-01   -0.96271E-02  4320   0.188E+00    0.439E+00
DAV:   4    -0.857939230718E+03    0.12801E-01   -0.15991E-01  4200   0.212E+00    0.128E+00
DAV:   5    -0.857936443961E+03    0.27868E-02   -0.56674E-02  3390   0.109E+00    0.729E-01
DAV:   6    -0.857935457100E+03    0.98686E-03   -0.18288E-02  4305   0.604E-01    0.422E-01
DAV:   7    -0.857933872847E+03    0.15843E-02   -0.23404E-03  3615   0.308E-01    0.323E-01
DAV:   8    -0.857932249054E+03    0.16238E-02   -0.19424E-03  3480   0.212E-01    0.144E-01
DAV:   9    -0.857932416607E+03   -0.16755E-03   -0.10730E-03  3615   0.158E-01    0.117E-01
DAV:  10    -0.857932394286E+03    0.22321E-04   -0.25849E-04  3255   0.511E-02    0.120E-01
DAV:  11    -0.857932602926E+03   -0.20864E-03   -0.57009E-05  2205   0.558E-02    0.899E-02
DAV:  12    -0.857933303843E+03   -0.70092E-03   -0.76276E-04  3225   0.184E-01    0.537E-02
DAV:  13    -0.857933874441E+03   -0.57060E-03   -0.10452E-03  3345   0.958E-02    0.477E-02
DAV:  14    -0.857933943009E+03   -0.68568E-04   -0.23508E-04  2985   0.398E-02    0.418E-02
DAV:  15    -0.857934103940E+03   -0.16093E-03   -0.32220E-05  2100   0.261E-02    0.367E-02
DAV:  16    -0.857934870200E+03   -0.76626E-03   -0.22102E-04  2730   0.538E-02    0.343E-02
DAV:  17    -0.857935169496E+03   -0.29930E-03   -0.13443E-04  2970   0.335E-02    0.296E-02
DAV:  18    -0.857935252109E+03   -0.82613E-04   -0.22816E-05  2010   0.171E-02    0.224E-02
DAV:  19    -0.857935379683E+03   -0.12757E-03   -0.10311E-05  1830   0.163E-02    0.210E-02
DAV:  20    -0.857935655141E+03   -0.27546E-03   -0.56112E-05  2145   0.269E-02    0.167E-02
DAV:  21    -0.857935672491E+03   -0.17350E-04   -0.81552E-06  1860   0.153E-02    0.158E-02
DAV:  22    -0.857935680223E+03   -0.77318E-05   -0.32911E-06  1650   0.125E-02
   1 F= -.85793568E+03 E0= -.85793568E+03  d E =-.163867E-17

  FREE ENERGIE OF THE ION-ELECTRON SYSTEM (eV)
  ---------------------------------------------------
  free  energy   TOTEN  =      -857.93568022 eV

  energy  without entropy=     -857.93568022  energy(sigma->0) =     -857.93568022

 dipolmoment           0.000000      0.000000      0.044216 electrons x Angstroem

 POSITION                                       TOTAL-FORCE (eV/Angst)
 -----------------------------------------------------------------------------------
      5.62424      2.04800      7.92844         0.053738      0.035280      0.046596
      8.07553      9.07335      9.32717        -0.008055     -0.005069      0.049116
      5.45823      5.36645      9.92720         0.044514     -0.002723      0.027309
      3.55025      8.50841     10.21868         0.009822     -0.005157      0.025285
      8.87039      3.55657     10.84230        -0.046555     -0.010472     -0.002351
      5.42384      2.21941     11.93585        -0.004913      0.020387      0.026300
      2.46598      4.43833     12.50523         0.012230     -0.003200      0.025074
      1.73621      1.05775     12.94523         0.006282     -0.010469      0.027929
      7.30778      8.91990     13.12231         0.004516      0.009576      0.017251
      6.90299      5.37122     13.46145         0.034241     -0.005736      0.030698
      3.82518      7.76987     13.89511        -0.039338     -0.003109      0.022661
      0.38973      6.47592     15.07165         0.025646      0.004552     -0.078580
      5.58135      1.62668     15.59709        -0.109169      0.003303     -0.113393
      3.68401      4.77478     16.09964        -0.014485     -0.025016     -0.032319
      0.81900      1.21802     16.56646         0.020244      0.021038     -0.075793
      7.71909      4.10660     16.83933         0.005196     -0.019354      0.019290
      3.49895      8.66400     17.68674        -0.006727     -0.094861     -0.019526
      6.84245      0.44388     18.69489        -0.123510      0.058493     -0.106796
      0.00701      7.12152     18.71165         0.062268     -0.040797      0.039837
      2.43743      4.39639     19.50415        -0.010071      0.012153     -0.005193
      5.69399      6.10441     19.98765         0.001925     -0.008032      0.001086
      8.16259      3.41601     20.50257         0.020153     -0.002122     -0.005235
      1.88440      0.83734     20.55301         0.001294      0.014990     -0.006599
      4.66070      2.33154     21.68402        -0.017408     -0.006996      0.002587
      0.54330      6.29569     22.41869        -0.046149     -0.005679     -0.052126
      7.28737      8.99801     22.14695        -0.006930      0.004728     -0.005692
      8.40656      2.70958     24.33525        -0.076768     -0.028695     -0.081063
      8.22698      2.52449     14.06816         0.026024      0.024812     -0.070616
      5.28127      3.13985     18.51149        -0.011123     -0.001215      0.148502
      2.80873      7.37568     20.43461        -0.013144      0.011815      0.006227
      1.52190      3.29864     22.34861        -0.025575      0.003082      0.017228
      2.72607      2.35410      9.73689        -0.007945     -0.009758     -0.006585
      0.67881      7.17501     11.69136        -0.001882      0.016372     -0.004701
      6.46633      7.39949     16.28161        -0.007933      0.008039      0.031538
      6.75581      7.23439      9.64150        -0.004351     -0.007402     -0.009514
      2.24015      2.99233     16.28108        -0.000221     -0.002901      0.025988
      7.05271      2.81187      9.57998        -0.044961     -0.043064      0.000243
      5.39188      8.73422     11.71773        -0.008731     -0.021709     -0.052966
      4.67221      4.99561     12.96066         0.003325      0.008653     -0.015590
      3.70510      1.29989     14.20791         0.057299      0.009237      0.059418
      1.98926      7.57609     16.31010         0.022033      0.038893      0.046091
      0.38955      4.36190     18.25581         0.032656     -0.002719      0.041253
      8.90075      0.58607     19.77853        -0.014332      0.003996     -0.001679
      7.75867      6.42387     21.11678         0.081416      0.009350     -0.017933
      6.74042      2.19774     22.76361         0.125458      0.047504      0.026741
 -----------------------------------------------------------------------------------
    total drift:                                0.003139      0.001163      0.002192
```

The slab's point 2, which is its lowest:

```
       N       E                     dE             d eps       ncg     rms          rms(c)
DAV:   1    -0.857946513311E+03   -0.85795E+03   -0.56385E-05  2685   0.552E-02    0.272E-02
DAV:   2    -0.857946514529E+03   -0.12187E-05   -0.27107E-05  2070   0.292E-02    0.231E-02
DAV:   3    -0.857946518533E+03   -0.40041E-05   -0.12011E-05  1605   0.211E-02    0.155E-02
DAV:   4    -0.857946535320E+03   -0.16787E-04   -0.25994E-05  1845   0.256E-02    0.852E-03
DAV:   5    -0.857946545398E+03   -0.10078E-04   -0.13876E-05  1710   0.207E-02
   1 F= -.85794655E+03 E0= -.85794655E+03  d E =-.229967E-19

  FREE ENERGIE OF THE ION-ELECTRON SYSTEM (eV)
  ---------------------------------------------------
  free  energy   TOTEN  =      -857.94654540 eV

  energy  without entropy=     -857.94654540  energy(sigma->0) =     -857.94654540

 dipolmoment           0.000000      0.000000      0.083625 electrons x Angstroem

 POSITION                                       TOTAL-FORCE (eV/Angst)
 -----------------------------------------------------------------------------------
      5.62166      2.04363      7.95515         0.005404      0.001526      0.014048
      8.08735      9.08798      9.38603        -0.006730     -0.002697      0.012293
      5.50142      5.35535      9.95553         0.017430      0.003679     -0.001451
      3.55216      8.48810     10.22305         0.019544     -0.001975      0.020209
      8.85015      3.51637     10.89744        -0.001601     -0.008250      0.002397
      5.39976      2.21335     11.95839        -0.006417     -0.001138      0.000268
      2.46548      4.42822     12.52049         0.006723     -0.002706      0.003463
      1.72525      1.04439     12.96530         0.003121     -0.005147      0.009637
      7.30386      8.92557     13.13675        -0.010240     -0.001175     -0.005710
      6.90299      5.37122     13.46145         0.048033      0.005632      0.043779
      3.82518      7.76987     13.89511        -0.038894     -0.016181      0.023128
      0.38973      6.47592     15.07165         0.024062      0.002544     -0.062732
      5.58135      1.62668     15.59709        -0.101010      0.006060     -0.098737
      3.68401      4.77478     16.09964        -0.013952     -0.023408     -0.032969
      0.81900      1.21802     16.56646         0.014148      0.017529     -0.071401
      7.71909      4.10660     16.83933         0.006582     -0.018688      0.014459
      3.49895      8.66400     17.68674        -0.008067     -0.097339     -0.027567
      6.84245      0.44388     18.69489        -0.137493      0.054784     -0.126452
      0.00701      7.12152     18.71165         0.072878     -0.012042      0.002386
      2.43898      4.41302     19.49917        -0.004652      0.008088     -0.004112
      5.69639      6.09345     19.97404         0.001190      0.002188      0.002706
      8.17580      3.41192     20.48996         0.003590      0.004439     -0.005215
      1.89580      0.86002     20.52081         0.007465      0.005192     -0.006243
      4.65930      2.34862     21.66540         0.002764     -0.008337     -0.000905
      0.54972      6.28578     22.38886        -0.007680      0.007315     -0.003445
      7.29007      8.99639     22.11857         0.002677     -0.004012      0.000988
      8.40636      2.68300     24.30557        -0.007585     -0.001487     -0.013170
      8.22698      2.52449     14.06816         0.023574      0.030868     -0.047270
      5.28127      3.13985     18.51149        -0.018323      0.001740      0.142586
      2.81233      7.38999     20.44094         0.004260      0.004446      0.000609
      1.52038      3.29949     22.34835        -0.002749      0.000513      0.002052
      2.69651      2.32373      9.74705        -0.002485     -0.006991      0.008685
      0.68658      7.17484     11.71316         0.002475     -0.000929      0.006791
      6.46633      7.39949     16.28161        -0.012985      0.004381      0.039805
      6.78307      7.23147      9.67121         0.000405     -0.000464     -0.013541
      2.24015      2.99233     16.28108         0.000961      0.001758      0.041991
      7.04069      2.76594      9.62805        -0.000541     -0.002617     -0.012594
      5.39331      8.72103     11.72231        -0.007761      0.001776     -0.019451
      4.67394      4.99697     12.95359        -0.011292     -0.000277      0.015477
      3.70510      1.29989     14.20791         0.044652      0.011148      0.072274
      1.98926      7.57609     16.31010         0.030818      0.037771      0.036451
      0.38955      4.36190     18.25581         0.054973     -0.010088      0.011743
      8.91298      0.59464     19.75142        -0.012088      0.006078      0.000283
      7.77070      6.44001     21.08506         0.000548     -0.007808      0.001594
      6.75501      2.20781     22.71781         0.014268      0.014299      0.022865
 -----------------------------------------------------------------------------------
    total drift:                               -0.012826     -0.006936     -0.036084
```

The whole job in r²SCAN+rVV10, with the crystal's run, took 60 minutes on a machine with 60 CPU cores. For each point the relaxation's driver returned the following. Its force is the largest on a free atom, after the crystal's are taken off.

| Point | Energy (eV) | Work added back (eV) | Largest force (eV/Å) | Surface energy (J/m²) | Expected further fall (J/m²) | Electronic cycles |
| --- | --- | --- | --- | --- | --- | --- |
| 1 | −857.9357 | −0.0051 | 0.119 | 0.2069 | 0.0010 | 22 |
| 2 | −857.9465 | −0.0055 | 0.016 | 0.2058 | 0.0001 | 5 |

At the lowest point, γ = (E_slab + W − N e_crystal)/2A = (−857.9465 + (−0.0055) − 45 × (−19.11461))/(2 × 85.84) = 0.01285 eV/Å², or 0.206 J/m². PET-MAD gave 0.190. The largest force on a held atom is 0.19 eV/Å. The relaxation ends here, since the forces on free atoms are under 0.04 eV/Å.

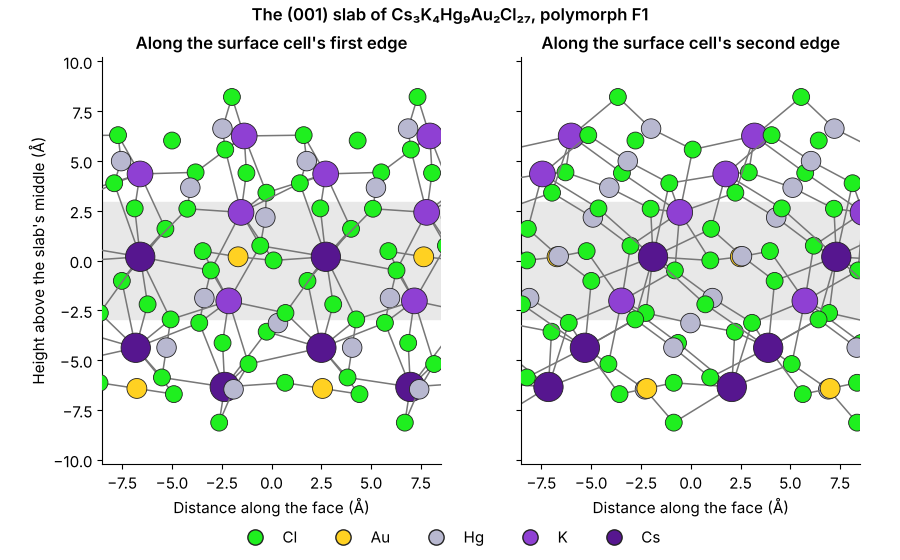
The (001) slab at its lowest point in DFT, seen edge on from two directions, with vacuum above and below. The grey band spans the atoms that were held where the crystal has them.

To test the thickness, the same cut is relaxed in PET-MAD with more repeats and a deeper skin of free atoms, in the cut's own symmetry. It returned:

| Atoms | Thickness (Å) | Energy (eV) | Crystal's energy per atom (eV) | γ (J/m²) |
| --- | --- | --- | --- | --- |
| 45 | 15.80 | −128.3867 | −2.898374 | 0.1904 |
| 90 | 30.90 | −258.8857 | −2.898374 | 0.1837 |
| 135 | 46.01 | −389.3256 | −2.898374 | 0.1824 |

Once relaxed it has Cl outermost. The atom that moved most is Cl 23, by 0.73 Å. The atoms are numbered in the order of VASP's output. In the table x and y lie in the face and z is the height above the slab's middle, all in Å. The move is from the atom's place in the crystal, and a positive outward move is away from the middle. Neighbours are counted out to the bonds' cutoffs.

| Atom | x | y | z | Move | Outward | Neighbours in the crystal, as cut and relaxed |
| --- | --- | --- | --- | --- | --- | --- |
| Cl 1 | 5.622 | 2.044 | −8.134 | 0.578 | +0.235 | 3, 2, 2 |
| Cl 2 | 8.087 | 9.088 | −6.703 | 0.438 | −0.283 | 2, 2, 2 |
| Cl 3 | 5.501 | 5.355 | −6.134 | 0.185 | −0.054 | 3, 2, 2 |
| Cl 4 | 3.552 | 8.488 | −5.866 | 0.172 | −0.034 | 4, 3, 3 |
| Cl 5 | 8.850 | 3.516 | −5.192 | 0.221 | +0.129 | 4, 4, 4 |
| Cl 6 | 5.400 | 2.213 | −4.131 | 0.107 | +0.015 | 2, 2, 2 |
| Cl 7 | 2.465 | 4.428 | −3.569 | 0.029 | +0.028 | 3, 3, 3 |
| Cl 8 | 1.725 | 1.044 | −3.124 | 0.023 | +0.015 | 4, 4, 4 |
| Cl 9 | 7.304 | 8.926 | −2.952 | 0.106 | −0.103 | 4, 4, 4 |
| Cl 10 | 6.903 | 5.371 | −2.628 | held |  | 4, 4, 4 |
| Cl 11 | 3.825 | 7.770 | −2.194 | held |  | 2, 2, 2 |
| Cl 12 | 0.390 | 6.476 | −1.017 | held |  | 3, 3, 3 |
| Cl 13 | 5.581 | 1.627 | −0.492 | held |  | 4, 4, 4 |
| Cl 14 | 3.684 | 4.775 | 0.011 | held |  | 3, 3, 3 |
| Cl 15 | 0.819 | 1.218 | 0.477 | held |  | 2, 2, 2 |
| Cl 16 | 7.719 | 4.107 | 0.750 | held |  | 4, 4, 4 |
| Cl 17 | 3.499 | 8.664 | 1.598 | held |  | 3, 3, 3 |
| Cl 18 | 6.842 | 0.444 | 2.606 | held |  | 3, 3, 3 |
| Cl 19 | 0.007 | 7.122 | 2.623 | held |  | 2, 2, 2 |
| Cl 20 | 2.439 | 4.413 | 3.410 | 0.099 | −0.020 | 4, 4, 4 |
| Cl 21 | 5.696 | 6.093 | 3.885 | 0.212 | +0.164 | 4, 4, 4 |
| Cl 22 | 8.176 | 3.412 | 4.401 | 0.053 | +0.023 | 2, 2, 2 |
| Cl 23 | 1.896 | 0.860 | 4.432 | 0.733 | −0.625 | 4, 3, 3 |
| Cl 24 | 4.659 | 2.349 | 5.576 | 0.236 | +0.200 | 3, 3, 3 |
| Cl 25 | 0.550 | 6.286 | 6.300 | 0.232 | +0.115 | 4, 3, 3 |
| Cl 26 | 7.290 | 8.996 | 6.030 | 0.479 | −0.207 | 1, 0, 0 |
| Cl 27 | 8.406 | 2.683 | 8.217 | 0.444 | +0.317 | 4, 2, 2 |
| K 28 | 8.227 | 2.524 | −2.021 | held |  | 8, 8, 8 |
| K 29 | 5.281 | 3.140 | 2.422 | held |  | 8, 8, 8 |
| K 30 | 2.812 | 7.390 | 4.352 | 0.132 | +0.100 | 7, 6, 6 |
| K 31 | 1.520 | 3.299 | 6.259 | 0.453 | −0.164 | 8, 6, 6 |
| Cs 32 | 2.697 | 2.324 | −6.342 | 0.144 | −0.080 | 11, 7, 7 |
| Cs 33 | 0.687 | 7.175 | −4.376 | 0.114 | +0.082 | 10, 9, 9 |
| Cs 34 | 6.466 | 7.399 | 0.193 | held |  | 11, 11, 11 |
| Au 35 | 6.783 | 7.231 | −6.418 | 0.288 | −0.132 | 2, 2, 2 |
| Au 36 | 2.240 | 2.992 | 0.192 | held |  | 2, 2, 2 |
| Hg 37 | 7.041 | 2.766 | −6.461 | 0.384 | −0.063 | 2, 2, 2 |
| Hg 38 | 5.393 | 8.721 | −4.367 | 0.069 | −0.036 | 2, 2, 2 |
| Hg 39 | 4.674 | 4.997 | −3.135 | 0.075 | +0.024 | 2, 2, 2 |
| Hg 40 | 3.705 | 1.300 | −1.881 | held |  | 2, 2, 2 |
| Hg 41 | 1.989 | 7.576 | 0.221 | held |  | 2, 2, 2 |
| Hg 42 | 0.390 | 4.362 | 2.167 | held |  | 2, 2, 2 |
| Hg 43 | 8.913 | 0.595 | 3.662 | 0.253 | −0.204 | 2, 2, 2 |
| Hg 44 | 7.771 | 6.440 | 4.996 | 0.289 | +0.012 | 2, 2, 2 |
| Hg 45 | 6.755 | 2.208 | 6.629 | 0.108 | +0.065 | 2, 2, 2 |

These are the cut slab's bonds that have an atom within 2 Å of the outermost ones, with the same pairs of atoms after relaxing.

| Bond | Count | Mean and range as cut (Å) | Relaxed (Å) |
| --- | --- | --- | --- |
| Au–Cl | 2 | 2.291 (2.29 to 2.30) | 2.288 (2.29) |
| Hg–Cl | 5 | 2.341 (2.31 to 2.36) | 2.343 (2.31 to 2.38) |
| Cs–Cl | 8 | 3.619 (3.46 to 3.99) | 3.570 (3.41 to 4.14) |
| K–Cl | 7 | 3.231 (3.06 to 3.61) | 3.171 (3.07 to 3.35) |

The surface stress f is the face's pull on the crystal along it. VASP printed these stresses for the slab's lowest point and then for the crystal, where a negative one is tension. x and y are those of the coordinates above, in which the surface cell's edges are (9.210, 0.000) and (−0.345, 9.320) Å.

```
  Direction    XX          YY          ZZ          XY          YZ          ZX
  in kB      -1.21769    -0.38316    -0.32730    -0.56953     0.12541    -0.18337

  Direction    XX          YY          ZZ          XY          YZ          ZX
  in kB      -0.63573    -0.56507    -0.42341    -0.11499    -0.06393    -0.15965
```

With the slab's cell of 2762.1 Å³, and the 1296.7 Å³ that its atoms fill in the crystal, f = −0.01 (σ_slab V_slab − σ_crystal V_crystal)/2A in N/m. So f_xx = −0.01 × (−1.218 × 2762.1 − (−0.636) × 1296.7)/(2 × 85.84) = 0.15 N/m, and likewise f_yy = 0.02 and f_xy = 0.08. Its principal values are −0.02 and 0.19 N/m. A positive value means that the face would shrink, and each is the mean of the slab's two sides.

At point 1, one step from the lowest, the slab's stress was:

```
  Direction    XX          YY          ZZ          XY          YZ          ZX
  in kB      -1.62758    -0.66293    -1.01220    -0.61368     0.12874    -0.25618
```

That step changes a principal value by at most 0.07 N/m.

The error bar of this face's principal stresses, in N/m, is 0.068 for the last step and 0.001 for the mesh, as tested on (010), which combine as √(0.068² + 0.001²) = 0.068. It leaves out the thickness and the held atoms.

By Tersoff and Hamann's rule, an STM's current follows the density of the states between the Fermi level and the bias, at the tip. The tip is set to follow the density that those states have on average 2.5 Å above the outermost atom, or 8 times their largest near 5 Å if that is more. From VASP's partial densities the program returned:

| States | Window on the slab's zero (eV) | Levels in it | Density followed (e/Å³) | Lowest and highest tip (Å) | Corrugation (Å) |
| --- | --- | --- | --- | --- | --- |
| filled | −3.73 to −3.22 | 35 | 1.35e−05 | −1.83 and 3.14 | at least 4.97 |
| empty | −0.52 to −0.01 | 6 | 3.25e−06 | 0.59 and 3.47 | 2.88 |

The tip is kept between −2.0 and 5 Å. An image that rests on few levels depends on the k-mesh. Narrow numerical spikes, at 2 grid points, were replaced by the median around them. A crystal with a gap would have to be doped, or be a thin film on a conductor, to be imaged.

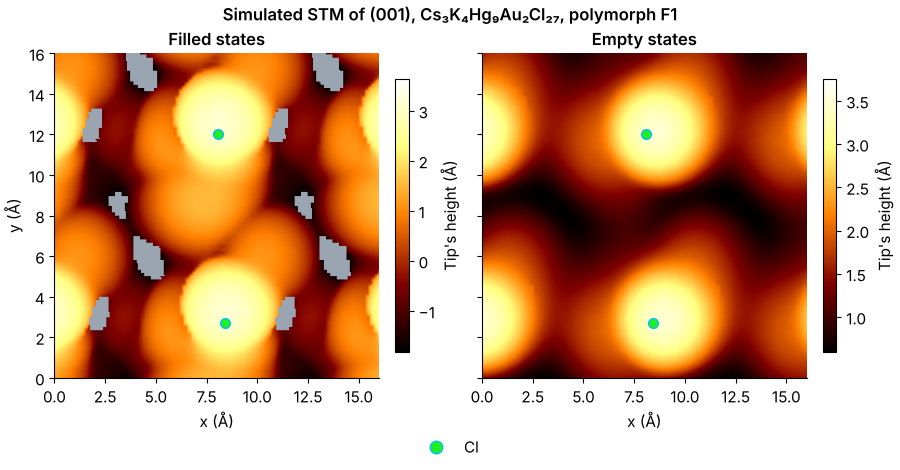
The (001) slab's upper side in a simulated constant-current STM, from its filled and empty states within 0.5 eV of the gap. Heights are from the outermost atom, and the atoms within 1.2 Å of that are marked up to x = 9 Å. In the grey areas the tip came within 1.5 Å of an atom, or within 0.15 Å of its lowest allowed height, before it reached that current, and gaps of under about 1 Å between such areas are grey too.

### What the slabs give

| Face | DFT (J/m²) | PET-MAD (J/m²) | Ratio | 2γ in DFT (meV/Å²) |
| --- | --- | --- | --- | --- |
| (010) | 0.195 | 0.179 | 1.09 | 24.3 |
| (001) | 0.206 | 0.190 | 1.08 | 25.7 |

The errors of (010) in J/m² are 0.000 for further relaxation, 0.006 for the thickness and 0.000 for the mesh, which combine as √(0.000² + 0.006² + 0.000²) = 0.006. The errors of (001) in J/m² are 0.000 for further relaxation, 0.008 for the thickness and 0.000 for the mesh, which combine as √(0.000² + 0.008² + 0.000²) = 0.008. The mesh's was found on (010), and is taken for every face. The error bars cover further relaxation, the thickness and the mesh. They don't cover the functional's own error.

The least work that parts the crystal along (010) is that of making two faces, 2γ = 0.389 J/m². A real crack takes more.

### Other orderings of this polymorph

Each of these is ranked in the same way, and the faces below are calculated in DFT. Its indices refer to its own conventional cell, so they needn't name the same plane.

#### F1-2

It stands for 38% of the weight, and its P1 cell has a = 9.213, b = 9.313 and c = 15.596 Å, α = 101.4°, β = 97.3° and γ = 92.3°. In PET-MAD its faces have (010) 0.181, (−1 1 2) 0.192, (001) 0.192, (0 1 −1) 0.202, (1 0 −1) 0.204, (1 −1 0) 0.205, (0 1 −2) 0.215, (011) 0.223, (1 1 −1) 0.251, (101) 0.264 and (100) 0.281 J/m².

##### The (010) face of F1-2

The slab has 45 atoms in 1 repeat of the crystal, and as cut is 9.0 Å thick between its outermost atoms, with 16.4 Å of vacuum. Its surface cell is 9.213 by 15.596 Å at 82.7°, with an area of 142.51 Å², and its k-mesh is 2×1×1. The cut breaks 3 K–Cl bonds and 5 Cs–Cl bonds in each surface cell. Its two sides differ, so a dipole correction is applied, and the energy is the mean of the two. The 17 atoms nearest the middle are held.

The crystal itself is calculated first, in a cell with the same surface vectors and a 2×1×2 mesh, so that errors of the mesh cancel. VASP printed:

```
  FREE ENERGIE OF THE ION-ELECTRON SYSTEM (eV)
  ---------------------------------------------------
  free  energy   TOTEN  =      -860.15452156 eV

  energy  without entropy=     -860.15452156  energy(sigma->0) =     -860.15452156

 POSITION                                       TOTAL-FORCE (eV/Angst)
 -----------------------------------------------------------------------------------
      9.18962      9.19564      1.33642        -0.005143     -0.005022     -0.007407
      2.81194      1.05691      4.31064         0.000000      0.004065      0.005763
      3.00225     13.18203      7.20621        -0.006873     -0.002352     -0.007972
      7.36809     12.11241      6.99362         0.018904     -0.008763      0.005131
     10.54917     15.32233      3.38520         0.011097     -0.012989      0.000422
      7.47551      5.75092      4.73022        -0.009918     -0.004454     -0.008240
      5.24523     12.84042      4.28337        -0.009186      0.010852     -0.000240
      7.36461      4.95259      8.67860         0.001276      0.011049     -0.010902
      3.41225     10.62028      2.34588        -0.000193      0.005708     -0.006960
      4.19959      7.29340      6.23451         0.009957     -0.004447     -0.005674
      9.15997     14.60772      8.74237         0.010299     -0.000742     -0.001214
      7.68722      8.47079      7.23505         0.001924     -0.000986      0.006418
      5.68275      8.09138      0.36543         0.011570     -0.010307      0.003733
      6.13044      9.24793      3.76192         0.009506     -0.003571      0.002400
      0.20378      2.33118      6.81230         0.000736     -0.004702      0.014099
      1.34842      8.51514      4.88813         0.000086      0.013391      0.001965
      6.17643     15.42940      7.47617        -0.010466      0.005921      0.013023
      9.38820      5.45970      1.58569        -0.010785      0.011589     -0.001231
      3.87617     13.99558      0.90779         0.002732      0.001983     -0.002469
      4.76338      4.29062      1.34088         0.007815      0.006433      0.011041
      3.88438      3.64813      7.63285         0.001975      0.002129     -0.013842
      1.49121      2.25128      1.07280         0.012272      0.008033     -0.000740
      2.35359      4.71735      4.40801        -0.004300     -0.006957      0.006710
      9.33211     11.90437      3.86784         0.009420      0.001453      0.012912
      6.31827      2.20361      5.05286        -0.012847      0.006725      0.007292
      2.06098      9.70137      8.07499        -0.006735      0.012520      0.002168
      7.42305     15.33189      1.80264        -0.005953      0.020577      0.004139
      7.74124     14.56593      4.86987        -0.003397     -0.001030     -0.000732
      6.57776      2.07213      8.22590        -0.001080      0.001889      0.006063
      9.14087      2.94130      3.68035         0.000529     -0.000948     -0.001357
      4.74595     10.43108      6.39399        -0.002683     -0.000787     -0.001600
      3.04854      7.25251      2.29347         0.000895      0.004158      0.001454
      1.16546      6.13016      7.42848         0.000120      0.003416      0.002956
      6.56620     11.58001      1.18463        -0.001983     -0.002269      0.001083
      6.11281      5.06228      3.01643        -0.005433     -0.009985     -0.000289
      1.55724     12.50225      5.56018         0.002137      0.001540     -0.001451
      5.82378      6.14791      7.42303        -0.016147     -0.012499      0.023627
      3.34456     14.12828      3.72453         0.002360      0.001219     -0.001957
      3.45047      1.04763      1.42654        -0.014134     -0.030962     -0.007995
      4.16578     16.63336      7.28394         0.009725      0.005144     -0.027203
      8.36016      8.89078      4.28607        -0.005881     -0.006978     -0.003591
      1.93838     11.70920      0.94932        -0.009897     -0.010166      0.006103
      9.26317     10.84847      7.62243        -0.007882     -0.003409     -0.001261
      4.27142      3.41017      4.85480         0.018945      0.002016     -0.020864
      7.60489      6.85639      0.94694         0.006636      0.002511     -0.003310
 -----------------------------------------------------------------------------------
    total drift:                                0.006308      0.003467     -0.001925
```

Its 45 atoms have −860.1545 eV, or −19.11454 eV each, and its largest force is 0.035 eV/Å. Those leftover forces are taken off the slab's, and the work that they do is added back to its energy, so that only the face moves the atoms.

The slab's point 1:

```
       N       E                     dE             d eps       ncg     rms          rms(c)
DAV:   1    -0.856673607152E+03   -0.85667E+03   -0.99517E+00  1470   0.125E+01    0.715E+00
DAV:   2    -0.856665168458E+03    0.84387E-02   -0.58774E-01  1875   0.349E+00    0.630E+00
DAV:   3    -0.856639429512E+03    0.25739E-01   -0.14112E-01  2055   0.226E+00    0.362E+00
DAV:   4    -0.856646963755E+03   -0.75342E-02   -0.11248E-01  2070   0.129E+00    0.134E+00
DAV:   5    -0.856640737371E+03    0.62264E-02   -0.46307E-02  2010   0.165E+00    0.540E-01
DAV:   6    -0.856641325898E+03   -0.58853E-03   -0.12429E-02  1770   0.321E-01    0.327E-01
DAV:   7    -0.856640285700E+03    0.10402E-02   -0.18711E-03  1995   0.324E-01    0.184E-01
DAV:   8    -0.856640413167E+03   -0.12747E-03   -0.10913E-03  1905   0.141E-01    0.113E-01
DAV:   9    -0.856640588526E+03   -0.17536E-03   -0.19966E-04  1710   0.957E-02    0.568E-02
DAV:  10    -0.856641043331E+03   -0.45480E-03   -0.18943E-04  1545   0.654E-02    0.417E-02
DAV:  11    -0.856641630682E+03   -0.58735E-03   -0.15567E-04  1305   0.516E-02    0.283E-02
DAV:  12    -0.856641869096E+03   -0.23841E-03   -0.12695E-04  1440   0.306E-02    0.235E-02
DAV:  13    -0.856642131328E+03   -0.26223E-03   -0.29962E-05   960   0.266E-02    0.196E-02
DAV:  14    -0.856642784935E+03   -0.65361E-03   -0.18407E-04  1230   0.358E-02    0.133E-02
DAV:  15    -0.856642993133E+03   -0.20820E-03   -0.86508E-05  1365   0.275E-02    0.110E-02
DAV:  16    -0.856643074265E+03   -0.81132E-04   -0.11296E-05   840   0.185E-02    0.959E-03
DAV:  17    -0.856643153688E+03   -0.79423E-04   -0.98949E-06   885   0.172E-02    0.910E-03
DAV:  18    -0.856643298105E+03   -0.14442E-03   -0.39882E-05  1095   0.202E-02    0.540E-03
DAV:  19    -0.856643357131E+03   -0.59026E-04   -0.79036E-06   930   0.150E-02    0.540E-03
DAV:  20    -0.856643404351E+03   -0.47220E-04   -0.85192E-06   825   0.143E-02    0.474E-03
DAV:  21    -0.856643431927E+03   -0.27576E-04   -0.94313E-06   885   0.173E-02    0.582E-03
DAV:  22    -0.856643444225E+03   -0.12298E-04   -0.67535E-06   870   0.143E-02
   1 F= -.85664344E+03 E0= -.85664344E+03  d E =-.180870E-35

  FREE ENERGIE OF THE ION-ELECTRON SYSTEM (eV)
  ---------------------------------------------------
  free  energy   TOTEN  =      -856.64344422 eV

  energy  without entropy=     -856.64344422  energy(sigma->0) =     -856.64344422

 dipolmoment           0.000000      0.000000     -0.836596 electrons x Angstroem

 POSITION                                       TOTAL-FORCE (eV/Angst)
 -----------------------------------------------------------------------------------
      9.11266     14.79708      8.39635         0.084689     -0.079974      0.047165
      5.22721      9.98834      8.62443         0.073294      0.010098      0.031179
      1.51079      0.40999      9.59505         0.022313      0.023135      0.020170
      1.27208      4.33746      9.47676         0.021423     -0.048813      0.003282
      8.68019     10.95655      9.98726         0.008268      0.003672      0.026183
      4.43076      6.17812      9.91065         0.009590      0.012886      0.061780
      8.71488      7.16992      9.81891        -0.033844      0.034125     -0.000927
      4.99252      1.72255     10.25284        -0.007662      0.034423      0.004203
      3.04128     12.52902     10.90131        -0.173308     -0.124924     -0.056654
      8.18983      1.76247     11.94063        -0.118131      0.074230      0.154980
      5.75947     11.15668     12.31735        -0.143154      0.021520      0.036390
      8.96114     13.81312     12.42327        -0.041095     -0.041381      0.111596
      4.87426     14.74917     12.83880         0.233285     -0.101070      0.252424
      2.44097      2.96565     12.86607         0.024006      0.052382      0.249904
      1.98262      6.62610     12.96344        -0.098540      0.133999     -0.042696
      7.10454      7.65967     13.28565         0.160815      0.053583      0.128567
     10.19037     10.42389     13.44356         0.217396     -0.050029      0.140236
      5.94730      4.11235     13.60829         0.090532     -0.097990      0.018067
      3.83474      9.26192     14.84622         0.033456     -0.008347     -0.004566
      9.08171      4.02925     15.53114         0.021706     -0.003173     -0.002912
      7.25277     14.12281     15.89503         0.046056     -0.019622      0.010284
      2.55907     15.15004     15.78107        -0.009563     -0.046497     -0.035597
      7.28347     10.45719     15.86522         0.000225      0.020362      0.032332
      3.86751      1.71903     16.24900        -0.053251      0.003527      0.000487
      3.45318      5.46159     16.17424        -0.030105     -0.002555     -0.038904
      1.73678     11.49944     16.90626        -0.046525      0.031696      0.000133
      6.98379      6.81132     17.19863        -0.007117      0.070813     -0.039468
      8.76991      4.85005     12.23577         0.057537     -0.073199     -0.176166
      5.38190      1.00607     13.42530        -0.043854     -0.027321     -0.179268
      4.48688     12.45166     14.98743        -0.002266     -0.026715      0.001918
      6.06520      3.93394     16.65035        -0.011410      0.020977      0.045418
      6.17710     13.55909      9.72617         0.007335     -0.017151     -0.028146
      2.42156      9.07932     10.51302         0.005160      0.005519     -0.036508
     10.02256      8.00878     15.93593        -0.008198      0.001758     -0.014727
      5.74184      6.97103     11.57186        -0.108814     -0.041117      0.066662
     10.39919     14.41100     14.11560        -0.033544      0.056181     -0.083479
      7.06802      8.79414      9.42226        -0.023669      0.037998      0.044110
     10.67965     13.73911      9.70106        -0.080830      0.032971     -0.008425
      3.04085      2.91279      9.86731        -0.059511     -0.019175      0.063661
      0.98522      0.56842     12.27995        -0.057459     -0.020799     -0.266715
      7.98920     10.79953     12.84150        -0.028277      0.025180     -0.211766
      3.90045      5.31892     13.41023         0.024454      0.147775     -0.146056
      1.97498      2.99113     15.67527         0.037964      0.032146     -0.078798
      5.68435      8.20720     15.80350         0.024287     -0.043399      0.001418
      9.07686     12.68985     16.20487         0.016335     -0.047702     -0.100773
 -----------------------------------------------------------------------------------
    total drift:                               -0.003186      0.000275      0.016876
```

The slab's point 2, which is its lowest:

```
       N       E                     dE             d eps       ncg     rms          rms(c)
DAV:   1    -0.843937711397E+03   -0.84394E+03   -0.38636E+02  1710   0.122E+02    0.366E+01
DAV:   2    -0.856207909876E+03   -0.12270E+02   -0.12338E+02  1770   0.299E+01    0.693E+00
DAV:   3    -0.856693426573E+03   -0.48552E+00   -0.55476E+00  1935   0.827E+00    0.584E+00
DAV:   4    -0.856713316202E+03   -0.19890E-01   -0.31151E-01  2100   0.226E+00    0.547E+00
DAV:   5    -0.856692576629E+03    0.20740E-01   -0.22097E-02  1875   0.625E-01    0.453E+00
DAV:   6    -0.856666521035E+03    0.26056E-01   -0.13038E-01  1725   0.169E+00    0.130E+00
DAV:   7    -0.856671698831E+03   -0.51778E-02   -0.50297E-02  1830   0.666E-01    0.942E-01
DAV:   8    -0.856671078203E+03    0.62063E-03   -0.55627E-03  2010   0.315E-01    0.822E-01
DAV:   9    -0.856671651414E+03   -0.57321E-03   -0.21746E-03  1665   0.298E-01    0.383E-01
DAV:  10    -0.856671560736E+03    0.90679E-04   -0.13142E-03  1905   0.152E-01    0.287E-01
DAV:  11    -0.856671588970E+03   -0.28234E-04   -0.21207E-04  1890   0.548E-02    0.218E-01
DAV:  12    -0.856671612755E+03   -0.23785E-04   -0.26631E-05  1110   0.301E-02    0.175E-01
DAV:  13    -0.856671700988E+03   -0.88234E-04   -0.10202E-04  1530   0.520E-02    0.845E-02
DAV:  14    -0.856671725053E+03   -0.24064E-04   -0.48715E-05  1395   0.239E-02    0.667E-02
DAV:  15    -0.856671735736E+03   -0.10683E-04   -0.48681E-06   795   0.142E-02
   1 F= -.85667174E+03 E0= -.85667174E+03  d E =-.216075E-38

  FREE ENERGIE OF THE ION-ELECTRON SYSTEM (eV)
  ---------------------------------------------------
  free  energy   TOTEN  =      -856.67173574 eV

  energy  without entropy=     -856.67173574  energy(sigma->0) =     -856.67173574

 dipolmoment           0.000000      0.000000     -0.803977 electrons x Angstroem

 POSITION                                       TOTAL-FORCE (eV/Angst)
 -----------------------------------------------------------------------------------
      9.12164     14.76191      8.38013         0.009108     -0.000632     -0.000593
      5.25661     10.08271      8.68735         0.011417     -0.006907      0.004580
      1.52279      0.41322      9.60482         0.002657      0.002423     -0.003980
      1.22666      4.29883      9.49379         0.011849     -0.000777      0.000017
      8.71082     10.98789     10.01522         0.001152      0.002556     -0.007073
      4.40345      6.16988      9.93916         0.008309      0.004800      0.012467
      8.69306      7.19662      9.84504        -0.006007      0.010596      0.005298
      4.99683      1.75295     10.27325        -0.007525      0.022286      0.000722
      3.04128     12.52902     10.90131        -0.140753     -0.129676     -0.019339
      8.18983      1.76247     11.94063        -0.116632      0.069884      0.156740
      5.75947     11.15668     12.31735        -0.127451      0.025625      0.032853
      8.96114     13.81312     12.42327        -0.054478     -0.022412      0.093959
      4.87426     14.74917     12.83880         0.234556     -0.107021      0.250729
      2.44097      2.96565     12.86607         0.021879      0.057187      0.239042
      1.98262      6.62610     12.96344        -0.105325      0.135968     -0.065631
      7.10454      7.65967     13.28565         0.199049      0.057158      0.108701
     10.19037     10.42389     13.44356         0.218829     -0.050783      0.132335
      5.94730      4.11235     13.60829         0.071458     -0.084236      0.046523
      3.84496      9.24312     14.80612         0.011022     -0.001114     -0.004663
      9.07254      4.04591     15.50708         0.000660     -0.003196      0.004936
      7.28464     14.11796     15.85796         0.010252     -0.016820      0.000381
      2.57997     15.11102     15.77576        -0.005775     -0.006105     -0.012045
      7.26756     10.46812     15.87317         0.006303      0.002531      0.008702
      3.84631      1.72482     16.24040        -0.013775      0.000416      0.003766
      3.42770      5.47294     16.16659         0.003150      0.000061     -0.017471
      1.74824     11.47168     16.87766        -0.017189      0.008625     -0.001384
      6.98932      6.83172     17.19310         0.003806      0.025560     -0.015545
      8.76991      4.85005     12.23577         0.050353     -0.076820     -0.167736
      5.38190      1.00607     13.42530        -0.043771     -0.032656     -0.166275
      4.50733     12.42907     14.99864        -0.003569     -0.000636      0.002161
      6.04025      3.95638     16.67419        -0.003431      0.004116      0.007699
      6.17863     13.56781      9.71129        -0.001709     -0.001058      0.004808
      2.42479      9.08130     10.48513         0.000849      0.003770     -0.000003
     10.02133      8.01356     15.92101        -0.002636      0.001999     -0.000235
      5.74184      6.97103     11.57186        -0.131597     -0.035782      0.105707
     10.39919     14.41100     14.11560         0.004523      0.028016     -0.126506
      7.06430      8.84755      9.49074         0.008284      0.021125      0.024995
     10.66628     13.72807      9.71579        -0.016624     -0.016863      0.008490
      3.01673      2.90495      9.90380        -0.024867     -0.029774      0.016113
      0.98522      0.56842     12.27995        -0.064008     -0.048196     -0.245896
      7.98920     10.79953     12.84150        -0.037829      0.040554     -0.192649
      3.90045      5.31892     13.41023         0.037934      0.157483     -0.160616
      1.97024      3.01281     15.64630         0.009789      0.015164     -0.033658
      5.68759      8.19496     15.77725        -0.006925     -0.013815      0.004238
      9.09717     12.64974     16.12282        -0.005314     -0.012627     -0.034660
 -----------------------------------------------------------------------------------
    total drift:                               -0.004637     -0.006986      0.020572
```

The whole job in r²SCAN+rVV10, with the crystal's run, took 35 minutes on a machine with 60 CPU cores. For each point the relaxation's driver returned the following. Its force is the largest on a free atom, after the crystal's are taken off.

| Point | Energy (eV) | Work added back (eV) | Largest force (eV/Å) | Surface energy (J/m²) | Expected further fall (J/m²) | Electronic cycles |
| --- | --- | --- | --- | --- | --- | --- |
| 1 | −856.6434 | 0.0044 | 0.120 | 0.1976 | 0.0013 | 22 |
| 2 | −856.6717 | 0.0057 | 0.035 | 0.1961 | 0.0001 | 15 |

At the lowest point, γ = (E_slab + W − N e_crystal)/2A = (−856.6717 + (0.0057) − 45 × (−19.11454))/(2 × 142.51) = 0.01224 eV/Å², or 0.196 J/m². PET-MAD gave 0.181. The largest force on a held atom is 0.36 eV/Å. The relaxation ends here, since the forces on free atoms are under 0.04 eV/Å.

To test the thickness, the same cut is relaxed in PET-MAD with more repeats and a deeper skin of free atoms, in the cut's own symmetry. It returned:

| Atoms | Thickness (Å) | Energy (eV) | Crystal's energy per atom (eV) | γ (J/m²) |
| --- | --- | --- | --- | --- |
| 45 | 9.04 | −127.2098 | −2.898492 | 0.1811 |
| 90 | 18.15 | −257.7018 | −2.898492 | 0.1778 |
| 135 | 27.26 | −388.1785 | −2.898492 | 0.1753 |

Once relaxed it has Cl and K outermost on top and Cl below. The atom that moved most is Cl 7, by 0.47 Å. The atoms are numbered in the order of VASP's output. In the table x and y lie in the face and z is the height above the slab's middle, all in Å. The move is from the atom's place in the crystal, and a positive outward move is away from the middle. Neighbours are counted out to the bonds' cutoffs.

| Atom | x | y | z | Move | Outward | Neighbours in the crystal, as cut and relaxed |
| --- | --- | --- | --- | --- | --- | --- |
| Cl 1 | 9.122 | 14.762 | −4.332 | 0.248 | −0.190 | 3, 2, 2 |
| Cl 2 | 5.257 | 10.083 | −4.025 | 0.254 | +0.234 | 4, 3, 3 |
| Cl 3 | 1.523 | 0.413 | −3.107 | 0.144 | −0.142 | 1, 1, 1 |
| Cl 4 | 1.227 | 4.299 | −3.218 | 0.221 | +0.134 | 3, 2, 2 |
| Cl 5 | 8.711 | 10.988 | −2.697 | 0.201 | −0.123 | 2, 2, 2 |
| Cl 6 | 4.403 | 6.170 | −2.773 | 0.053 | −0.043 | 2, 2, 2 |
| Cl 7 | 8.693 | 7.197 | −2.867 | 0.471 | +0.296 | 4, 3, 3 |
| Cl 8 | 4.997 | 1.753 | −2.439 | 0.110 | +0.085 | 4, 3, 3 |
| Cl 9 | 3.041 | 12.529 | −1.811 | held |  | 3, 3, 3 |
| Cl 10 | 8.190 | 1.762 | −0.771 | held |  | 3, 3, 3 |
| Cl 11 | 5.759 | 11.157 | −0.395 | held |  | 4, 4, 3 |
| Cl 12 | 8.961 | 13.813 | −0.289 | held |  | 3, 3, 3 |
| Cl 13 | 4.874 | 14.749 | 0.127 | held |  | 4, 4, 4 |
| Cl 14 | 2.441 | 2.966 | 0.154 | held |  | 2, 2, 2 |
| Cl 15 | 1.983 | 6.626 | 0.251 | held |  | 4, 4, 4 |
| Cl 16 | 7.105 | 7.660 | 0.574 | held |  | 3, 3, 3 |
| Cl 17 | 10.190 | 10.424 | 0.732 | held |  | 3, 3, 3 |
| Cl 18 | 5.947 | 4.112 | 0.896 | held |  | 4, 4, 4 |
| Cl 19 | 3.845 | 9.243 | 2.094 | 0.047 | +0.016 | 4, 4, 3 |
| Cl 20 | 9.073 | 4.046 | 2.795 | 0.240 | +0.139 | 4, 4, 4 |
| Cl 21 | 7.285 | 14.118 | 3.146 | 0.433 | +0.309 | 4, 3, 3 |
| Cl 22 | 2.580 | 15.111 | 3.064 | 0.057 | +0.014 | 2, 2, 2 |
| Cl 23 | 7.268 | 10.468 | 3.161 | 0.131 | +0.083 | 2, 2, 2 |
| Cl 24 | 3.846 | 1.725 | 3.528 | 0.256 | +0.209 | 4, 3, 3 |
| Cl 25 | 3.428 | 5.473 | 3.455 | 0.122 | −0.022 | 2, 2, 2 |
| Cl 26 | 1.748 | 11.472 | 4.166 | 0.289 | +0.247 | 4, 3, 3 |
| Cl 27 | 6.989 | 6.832 | 4.481 | 0.051 | −0.041 | 3, 3, 3 |
| K 28 | 8.770 | 4.850 | −0.476 | held |  | 8, 8, 8 |
| K 29 | 5.382 | 1.006 | 0.713 | held |  | 8, 8, 8 |
| K 30 | 4.507 | 12.429 | 2.287 | 0.167 | +0.049 | 8, 7, 7 |
| K 31 | 6.040 | 3.956 | 3.962 | 0.200 | −0.107 | 7, 5, 5 |
| Cs 32 | 6.179 | 13.568 | −3.001 | 0.086 | +0.029 | 11, 9, 9 |
| Cs 33 | 2.425 | 9.081 | −2.227 | 0.450 | +0.364 | 10, 9, 7 |
| Cs 34 | 10.021 | 8.014 | 3.209 | 0.069 | −0.063 | 11, 9, 9 |
| Au 35 | 5.742 | 6.971 | −1.140 | held |  | 2, 2, 2 |
| Au 36 | 10.399 | 14.411 | 1.404 | held |  | 2, 2, 2 |
| Hg 37 | 7.064 | 8.848 | −3.221 | 0.189 | +0.012 | 2, 2, 2 |
| Hg 38 | 10.666 | 13.728 | −2.996 | 0.264 | −0.211 | 2, 2, 2 |
| Hg 39 | 3.017 | 2.905 | −2.808 | 0.113 | +0.078 | 2, 2, 2 |
| Hg 40 | 0.985 | 0.568 | −0.432 | held |  | 2, 2, 2 |
| Hg 41 | 7.989 | 10.800 | 0.129 | held |  | 2, 2, 2 |
| Hg 42 | 3.900 | 5.319 | 0.698 | held |  | 2, 2, 2 |
| Hg 43 | 1.970 | 3.013 | 2.934 | 0.260 | −0.193 | 2, 2, 2 |
| Hg 44 | 5.688 | 8.195 | 3.065 | 0.339 | −0.201 | 2, 2, 2 |
| Hg 45 | 9.097 | 12.650 | 3.411 | 0.238 | −0.055 | 2, 2, 2 |

These are the cut slab's bonds that have an atom within 2 Å of the outermost ones, with the same pairs of atoms after relaxing.

| Bond | Count | Mean and range as cut (Å) | Relaxed (Å) |
| --- | --- | --- | --- |
| Au–Cl | 2 | 2.289 (2.29) | 2.268 (2.26 to 2.28) |
| Hg–Cl | 12 | 2.337 (2.30 to 2.36) | 2.332 (2.29 to 2.36) |
| Cs–Cl | 22 | 3.627 (3.37 to 3.98) | 3.629 (3.44 to 4.10) |
| K–Cl | 15 | 3.231 (3.02 to 3.63) | 3.285 (3.06 to 3.50) |

#### F1-4

It stands for 10% of the weight, and its P1 cell has a = 9.207, b = 9.306 and c = 15.663 Å, α = 101.4°, β = 96.8° and γ = 92.8°. In PET-MAD its faces have (−1 1 2) 0.179, (0 1 −1) 0.184, (001) 0.186, (010) 0.187, (1 0 −1) 0.204, (1 −1 0) 0.206, (0 1 −2) 0.209, (011) 0.211, (101) 0.258, (100) 0.271 and (1 1 −1) 0.274 J/m².

##### The (−1 1 2) face of F1-4

The slab has 90 atoms in 2 repeats of the crystal, and as cut is 10.9 Å thick between its outermost atoms, with 16.4 Å of vacuum. Its surface cell is 12.767 by 21.186 Å at 100.1°, with an area of 266.27 Å², and its k-mesh is 2×1×1. The cut breaks 7 Cs–Cl bonds and 11 K–Cl bonds in each surface cell. For speed the projectors are applied in real space, here and in the crystal's run. Its two sides differ, so a dipole correction is applied, and the energy is the mean of the two. The 27 atoms nearest the middle are held.

The crystal itself is calculated first, in a cell with the same surface vectors and a 2×1×4 mesh, so that errors of the mesh cancel. VASP printed:

```
  FREE ENERGIE OF THE ION-ELECTRON SYSTEM (eV)
  ---------------------------------------------------
  free  energy   TOTEN  =      -860.10921410 eV

  energy  without entropy=     -860.10921410  energy(sigma->0) =     -860.10921410

 POSITION                                       TOTAL-FORCE (eV/Angst)
 -----------------------------------------------------------------------------------
      8.65094     15.83548      0.92389         0.000823     -0.001770      0.002430
      8.83801      6.63626      0.87529         0.002671     -0.002149     -0.001298
      2.78017     12.24310      0.99445        -0.003270     -0.002898     -0.001034
      5.42139     15.37764      2.76998         0.000698      0.003144     -0.002308
     -0.87725     10.81524      3.98214        -0.008774     -0.002081      0.003642
      2.86170     21.26800      0.90825         0.000770      0.000147     -0.002665
      1.99718     14.52120      3.77559         0.003702      0.000325     -0.004039
      2.88935      4.27508      2.54333        -0.004784     -0.004267      0.002178
     -0.97691     16.32309      2.90904         0.002879      0.003162     -0.001436
     -4.45757     22.54459      3.81911        -0.017348     -0.004223      0.008712
     -4.50305     13.58072      4.13742        -0.001816     -0.001547      0.002844
      5.23544     18.42995      0.82979         0.000383      0.002120      0.001243
     -1.01306     19.84461      3.77479        -0.001403     -0.001770      0.000977
      1.96372     18.02279      2.70957        -0.003155     -0.001852     -0.001176
      2.41850      8.15835      3.50012         0.004738     -0.000703     -0.000649
     -7.29082     20.77952      3.95781         0.005136     -0.002046      0.000846
      5.46531     11.70318      3.75125         0.002305     -0.000868     -0.000686
      2.01414     23.46897      3.78357         0.002050     -0.001625      0.000956
      5.39718      9.38737      1.03602         0.000831      0.001662      0.003019
      2.05824      1.08200      0.75549        -0.000161      0.007466      0.005716
     -0.58074      4.01562      0.78881        -0.000051     -0.001584      0.000200
      5.69377      6.07122      2.85319        -0.004639      0.002745     -0.003145
     -3.76555      3.36668      2.79714        -0.003177     -0.004718     -0.003610
     -1.71627     13.09519      0.96196         0.002433      0.000689     -0.001033
     -0.81024      7.04036      3.00095         0.001103     -0.001162     -0.001978
     -4.32453     18.99951      2.88337         0.000382     -0.000696      0.000008
     -4.12857      9.64105      3.24344         0.001086      0.001899     -0.001679
      1.54762      6.47173      0.95059        -0.000725      0.002181     -0.002758
      6.58894      3.82276      0.88191         0.000246      0.000413     -0.000574
     -1.87699     18.57904      0.89148         0.000287     -0.002990      0.000198
      2.95958     15.64627      0.85040        -0.000772     -0.001428      0.002555
     -1.63717      9.60117      0.93490        -0.001342     -0.001375     -0.004479
      6.76925     21.61914      0.83168        -0.001085     -0.000699     -0.001259
      7.12706     12.61961      0.92779        -0.000033     -0.000626     -0.000696
      0.58865     21.58085      0.86651         0.000349      0.002824     -0.001591
      0.53616     12.68263      0.93280        -0.003463     -0.001248     -0.000633
     -2.64086     23.80120      3.15264         0.022334      0.010348     -0.003247
      0.56016     12.67259      4.00347         0.007960      0.004104      0.001967
      7.13106      7.88534      2.98185         0.003407     -0.001833      0.001825
      3.99855      9.87990      3.60535        -0.001453      0.000165     -0.002574
      3.71192     19.41784      3.32172        -0.004174     -0.000284      0.003090
     -2.69172     14.94459      3.62427        -0.004076      0.000588      0.002424
     -5.82817     17.18717      2.74765        -0.000382     -0.002028     -0.001016
     -2.29190      5.20378      2.71040         0.001464      0.005952      0.002897
      0.51596     21.64283      3.89554        -0.001955     -0.001463     -0.002164
 -----------------------------------------------------------------------------------
    total drift:                                0.003127     -0.001649      0.000285
```

Its 45 atoms have −860.1092 eV, or −19.11354 eV each, and its largest force is 0.025 eV/Å. Those leftover forces are taken off the slab's, and the work that they do is added back to its energy, so that only the face moves the atoms.

The slab's point 1:

```
       N       E                     dE             d eps       ncg     rms          rms(c)
DAV:   1    -0.171385324831E+04   -0.17139E+04   -0.19924E+01  3075   0.128E+01    0.100E+01
DAV:   2    -0.171386829361E+04   -0.15045E-01   -0.15927E+00  3840   0.426E+00    0.902E+00
DAV:   3    -0.171380580757E+04    0.62486E-01   -0.23692E-01  4095   0.216E+00    0.610E+00
DAV:   4    -0.171381092288E+04   -0.51153E-02   -0.33443E-01  4320   0.207E+00    0.208E+00
DAV:   5    -0.171379821836E+04    0.12705E-01   -0.96606E-02  4005   0.152E+00    0.104E+00
DAV:   6    -0.171380019576E+04   -0.19774E-02   -0.43770E-02  4365   0.549E-01    0.625E-01
DAV:   7    -0.171379646175E+04    0.37340E-02   -0.10176E-02  4050   0.590E-01    0.413E-01
DAV:   8    -0.171379538174E+04    0.10800E-02   -0.43939E-03  3780   0.166E-01    0.303E-01
DAV:   9    -0.171379570084E+04   -0.31910E-03   -0.11329E-03  3780   0.188E-01    0.120E-01
DAV:  10    -0.171379631014E+04   -0.60929E-03   -0.71424E-04  3555   0.907E-02    0.757E-02
DAV:  11    -0.171379707961E+04   -0.76948E-03   -0.36851E-04  3015   0.593E-02    0.558E-02
DAV:  12    -0.171379808040E+04   -0.10008E-02   -0.20798E-04  2640   0.635E-02    0.329E-02
DAV:  13    -0.171379954207E+04   -0.14617E-02   -0.55568E-04  3030   0.724E-02    0.261E-02
DAV:  14    -0.171380037602E+04   -0.83395E-03   -0.51124E-04  3195   0.518E-02    0.256E-02
DAV:  15    -0.171380059914E+04   -0.22312E-03   -0.70202E-05  2040   0.260E-02    0.266E-02
DAV:  16    -0.171380074036E+04   -0.14122E-03   -0.17126E-05  1725   0.201E-02    0.255E-02
DAV:  17    -0.171380082310E+04   -0.82744E-04   -0.10409E-05  1695   0.157E-02    0.236E-02
DAV:  18    -0.171380149640E+04   -0.67330E-03   -0.13937E-04  2235   0.237E-02    0.110E-02
DAV:  19    -0.171380172455E+04   -0.22814E-03   -0.22911E-05  1770   0.196E-02    0.150E-02
DAV:  20    -0.171380176149E+04   -0.36944E-04   -0.12206E-05  1710   0.182E-02    0.138E-02
DAV:  21    -0.171380185881E+04   -0.97320E-04   -0.12131E-05  1665   0.184E-02    0.148E-02
DAV:  22    -0.171380199234E+04   -0.13353E-03   -0.29416E-05  1800   0.165E-02    0.711E-03
DAV:  23    -0.171380201966E+04   -0.27325E-04   -0.11249E-05  1740   0.171E-02    0.569E-03
DAV:  24    -0.171380211912E+04   -0.99452E-04   -0.15726E-05  1605   0.137E-02    0.907E-03
DAV:  25    -0.171380212830E+04   -0.91809E-05   -0.99334E-06  1740   0.164E-02
   1 F= -.17138021E+04 E0= -.17138021E+04  d E =-.897203E-27

  FREE ENERGIE OF THE ION-ELECTRON SYSTEM (eV)
  ---------------------------------------------------
  free  energy   TOTEN  =     -1713.80212830 eV

  energy  without entropy=    -1713.80212830  energy(sigma->0) =    -1713.80212830

 dipolmoment           0.000000      0.000000     -0.166160 electrons x Angstroem

 POSITION                                       TOTAL-FORCE (eV/Angst)
 -----------------------------------------------------------------------------------
      9.18886     13.57416      8.28776         0.027454      0.024796      0.041604
      5.15952     11.56369      8.23160        -0.035698     -0.021531      0.025989
      8.98996      3.36870      9.06786         0.066120      0.069327      0.006937
     -0.76321      6.90249      8.90209        -0.060695     -0.065825      0.014554
      5.52480     15.31938      9.06992         0.031533      0.020485      0.001622
      8.25652      9.64915      9.01398        -0.043264     -0.032098      0.010624
      8.48846     18.90817      9.11001        -0.052775     -0.056148     -0.013777
     -0.27757     16.45075      9.68001         0.003578     -0.064955     -0.004674
      5.27348      6.12345      9.35362         0.041856      0.070394     -0.009651
      1.58073      9.29857     10.00176         0.012418      0.026464      0.017881
      1.94909      0.98563     11.15055        -0.023190     -0.016136      0.051610
     -0.56027      3.99814     11.20726         0.017173      0.011624      0.019995
      5.26130     18.44444     11.21179        -0.001347      0.002031      0.021305
      8.80279      6.56708     11.16297        -0.015828      0.019861      0.009460
      6.48949      0.54403     11.26081         0.032328      0.009394      0.029911
      8.75349     15.87198     11.26481         0.014480     -0.013621      0.002452
     -1.64486     13.02085     11.49590        -0.020267      0.008014      0.007077
      2.89846     12.73415     11.14831         0.023603     -0.026570      0.010123
      5.29057      9.37283     11.39961         0.008739     -0.005271      0.035593
      2.88935      4.27508     12.91667         0.053106      0.041863     -0.017839
      1.96372     18.02279     13.08291        -0.077712      0.016548      0.017322
      5.42139     15.37764     13.14332         0.013332     -0.146932     -0.019014
      9.00187      3.36668     13.17048        -0.007109      0.010405     -0.025881
      5.69377      6.07122     13.22653         0.036913     -0.008092      0.027848
      8.44289     18.99951     13.25672         0.045268      0.124606     -0.069083
     -0.97691     16.32309     13.28238         0.019887      0.031043      0.017348
     -0.81024      7.04036     13.37429        -0.094201      0.107209     -0.192374
      8.63885      9.64105     13.61678         0.029226     -0.051341     -0.201951
      2.41850      8.15835     13.87346         0.070856      0.051663      0.041072
      5.46531     11.70318     14.12459        -0.004958     -0.061660      0.006523
     -1.01306     19.84461     14.14813        -0.020893     -0.253835     -0.019123
      1.99718     14.52120     14.14893         0.140453      0.036992      0.086481
      5.74384      2.61376     14.15691         0.024934      0.149037      0.044060
     12.03955      1.68938     14.19245        -0.128992     -0.070631      0.078602
      5.47659     20.77952     14.33116         0.070512      0.047222     -0.041494
     -0.87725     10.81524     14.35548        -0.046936     -0.158876     -0.074784
      8.26436     13.58072     14.51076        -0.072789     -0.056634     -0.026480
      8.63299      4.90684     16.42725        -0.059802      0.060682     -0.018474
      5.88366      8.51528     15.99075        -0.005539      0.004626     -0.017206
      2.46860      2.03519     16.09325         0.005542      0.008909     -0.026451
      2.39241     11.22861     16.22216         0.003751     -0.020044      0.011617
      0.40579      5.11238     16.06521         0.007978      0.032497     -0.028461
      2.12022     20.34034     16.19544         0.019751     -0.011982     -0.029481
      4.66357     17.61564     16.11670        -0.007281     -0.019031     -0.015445
      9.18366     17.02975     16.24548         0.007822     -0.002634     -0.017307
     -1.08313     13.97553     16.25842         0.004540     -0.013627     -0.002682
      9.64854      8.41196     17.20775         0.008395      0.010889     -0.000390
     -1.13419     19.86151     18.30301         0.104227      0.006626      0.028448
      2.59051      7.96467     18.13595         0.039056      0.042661     -0.008372
     -0.83276     10.70751     18.40146         0.021466      0.040662     -0.032367
      5.57904      2.59672     18.32640        -0.073982     -0.025277      0.018347
      5.75328     11.37296     18.34243        -0.086417     -0.080847      0.005695
      1.97741     14.37413     18.45939        -0.099580      0.005775      0.016038
      5.99015      6.30440     19.03717         0.058362      0.030753     -0.019907
      3.10734     15.93069     11.11841         0.016505      0.010672     -0.007263
      6.60531      3.82056     11.24011         0.016687      0.005220     -0.011387
     -1.92561     18.61731     11.33460        -0.020360     -0.013180      0.001831
      1.57884      6.42429     11.19845        -0.017896     -0.008397     -0.028655
     -3.32653     20.28698     16.04962         0.012938     -0.009120      0.009039
      0.12969      8.47479     16.19977         0.036752     -0.002533      0.001562
      7.85778      1.92878     16.21593        -0.004843     -0.001784      0.014400
      8.17803     10.99937     16.29397         0.001029      0.010708      0.001570
     10.57835      0.74968     11.12663         0.000022     -0.009706      0.004408
      7.03358     12.64745     11.09116         0.007107      0.018454     -0.022953
     11.02640      9.52716     11.08901        -0.023012     -0.022166     -0.006741
      3.99323      5.25653     16.20487         0.011962     -0.021842      0.006972
      0.54318     17.15158     16.29034        -0.001566      0.011768      0.001868
      4.68537     14.13490     16.33797        -0.023205     -0.001291      0.009429
      4.21869      0.75699     11.28781        -0.003149      0.024182     -0.017439
      0.62864     12.85174     11.36504        -0.009323      0.000639     -0.013735
     10.90369      5.02012     16.16293        -0.013488     -0.012504     -0.027939
      6.92418     17.31530     16.10688         0.002143      0.005023     -0.016390
     -2.02216     14.96550      9.27117        -0.043902      0.004923      0.046535
     10.50260      5.14580      9.27074        -0.023885     -0.014965      0.054565
      3.49039     10.49168      9.40204         0.032889     -0.011298     -0.003009
      6.99863     17.10859      9.37218        -0.012910      0.044639      0.074764
      6.75021      7.92789      9.43603         0.025084     -0.028532      0.048163
     10.47551      5.20378     13.08374         0.079614     -0.063680      0.198711
      6.93924     17.18717     13.12099        -0.101322      0.011479      0.002852
      7.13106      7.88534     13.35519        -0.018907      0.041131     -0.069660
      1.08884      2.94599     13.52598         0.088410      0.041728      0.030696
      3.71192     19.41784     13.69506        -0.027666     -0.066955     -0.042194
      3.99855      9.87990     13.97869        -0.018173      0.011559      0.049317
     10.07569     14.94459     13.99761         0.001246      0.030497      0.114500
      4.24566      0.78762     14.26888        -0.009199      0.042149     -0.030700
      0.56016     12.67259     14.37681        -0.004505      0.110110      0.039900
      4.15915      9.68392     17.90703         0.031218      0.039141     -0.033258
      4.09466      0.80213     17.99757        -0.010783     -0.024852     -0.081684
      0.51362     12.57748     18.12705         0.049951      0.028115     -0.058292
      7.77474      7.22999     17.91432        -0.050864     -0.018796     -0.013259
 -----------------------------------------------------------------------------------
    total drift:                               -0.000276     -0.003834      0.000619
```

The slab's point 2, which is its lowest:

```
       N       E                     dE             d eps       ncg     rms          rms(c)
DAV:   1    -0.168395734595E+04   -0.16840E+04   -0.10778E+03  3675   0.139E+02    0.540E+01
DAV:   2    -0.171247663484E+04   -0.28519E+02   -0.28504E+02  3690   0.351E+01    0.939E+00
DAV:   3    -0.171391196512E+04   -0.14353E+01   -0.15416E+01  4080   0.109E+01    0.861E+00
DAV:   4    -0.171396543266E+04   -0.53468E-01   -0.95865E-01  4020   0.292E+00    0.827E+00
DAV:   5    -0.171391209128E+04    0.53341E-01   -0.77385E-02  4020   0.918E-01    0.691E+00
DAV:   6    -0.171384464628E+04    0.67445E-01   -0.32821E-01  3840   0.185E+00    0.253E+00
DAV:   7    -0.171385933631E+04   -0.14690E-01   -0.12366E-01  3945   0.767E-01    0.175E+00
DAV:   8    -0.171385852329E+04    0.81302E-03   -0.98535E-03  4260   0.300E-01    0.158E+00
DAV:   9    -0.171385980745E+04   -0.12842E-02   -0.44594E-03  3855   0.306E-01    0.559E-01
DAV:  10    -0.171385935120E+04    0.45625E-03   -0.75184E-03  4050   0.239E-01    0.348E-01
DAV:  11    -0.171385955000E+04   -0.19880E-03   -0.12848E-03  3585   0.974E-02    0.275E-01
DAV:  12    -0.171385963408E+04   -0.84084E-04   -0.20838E-04  3390   0.477E-02    0.225E-01
DAV:  13    -0.171385989571E+04   -0.26163E-03   -0.23285E-04  3135   0.560E-02    0.108E-01
DAV:  14    -0.171386004773E+04   -0.15202E-03   -0.16915E-04  3225   0.349E-02    0.673E-02
DAV:  15    -0.171386010106E+04   -0.53327E-04   -0.33566E-05  1845   0.218E-02    0.561E-02
DAV:  16    -0.171386015202E+04   -0.50964E-04   -0.10832E-05  1665   0.171E-02    0.495E-02
DAV:  17    -0.171386028537E+04   -0.13335E-03   -0.13784E-05  1590   0.181E-02    0.321E-02
DAV:  18    -0.171386053148E+04   -0.24610E-03   -0.73087E-05  2190   0.264E-02    0.159E-02
DAV:  19    -0.171386060111E+04   -0.69628E-04   -0.26424E-05  1785   0.187E-02    0.190E-02
DAV:  20    -0.171386062598E+04   -0.24871E-04   -0.13965E-05  1650   0.184E-02
   1 F= -.17138606E+04 E0= -.17138606E+04  d E =-.870522E-25

  FREE ENERGIE OF THE ION-ELECTRON SYSTEM (eV)
  ---------------------------------------------------
  free  energy   TOTEN  =     -1713.86062598 eV

  energy  without entropy=    -1713.86062598  energy(sigma->0) =    -1713.86062598

 dipolmoment           0.000000      0.000000     -0.169347 electrons x Angstroem

 POSITION                                       TOTAL-FORCE (eV/Angst)
 -----------------------------------------------------------------------------------
      9.15337     13.57462      8.32907         0.002770     -0.000091      0.009102
      5.14865     11.51113      8.24541        -0.000521     -0.002564      0.002887
      8.98567      3.36277      9.10060         0.008385     -0.003065      0.003855
     -0.78941      6.89074      8.92795        -0.006156      0.001359      0.009507
      5.52698     15.30222      9.09832        -0.013439      0.001627      0.008953
      8.25661      9.67998      9.04522         0.003516      0.006094      0.003701
      8.46105     18.89819      9.11650        -0.006899     -0.000375      0.003965
     -0.26685     16.39565      9.70738         0.017305     -0.020583     -0.000900
      5.29503      6.14934      9.33302         0.007460      0.004777      0.006533
      1.57454      9.31087     10.09505        -0.004847      0.000112      0.012156
      1.94997      0.95210     11.19078        -0.003690      0.008423      0.011001
     -0.54821      3.99192     11.22330         0.002795     -0.006418      0.000779
      5.24461     18.44902     11.22708        -0.001953      0.000628      0.001256
      8.79185      6.57747     11.18240        -0.002878      0.006046     -0.003359
      6.50182      0.57219     11.28149         0.001923      0.005521     -0.002240
      8.75608     15.86846     11.28473         0.006648     -0.005791      0.001636
     -1.63914     13.00814     11.51107         0.002672     -0.000946      0.003187
      2.91070     12.70788     11.18439         0.000491     -0.001147      0.003528
      5.30581      9.36278     11.43160         0.000527      0.002833      0.006108
      2.88935      4.27508     12.91667         0.047568      0.045155     -0.004686
      1.96372     18.02279     13.08291        -0.094149     -0.001626     -0.011974
      5.42139     15.37764     13.14332         0.010680     -0.160954     -0.010761
      9.00187      3.36668     13.17048        -0.015078     -0.034858     -0.066269
      5.69377      6.07122     13.22653         0.008847     -0.033555      0.035818
      8.44289     18.99951     13.25672         0.046582      0.133704     -0.070817
     -0.97691     16.32309     13.28238         0.036254      0.044666      0.003360
     -0.81024      7.04036     13.37429        -0.072025      0.140719     -0.230057
      8.63885      9.64105     13.61678         0.037987     -0.030580     -0.174374
      2.41850      8.15835     13.87346         0.071024      0.056245      0.047791
      5.46531     11.70318     14.12459        -0.010477     -0.019722      0.034341
     -1.01306     19.84461     14.14813         0.000240     -0.273369     -0.012073
      1.99718     14.52120     14.14893         0.138585      0.052386      0.088023
      5.74384      2.61376     14.15691         0.012075      0.171684      0.055850
     12.03955      1.68938     14.19245        -0.114152     -0.091271      0.111912
      5.47659     20.77952     14.33116         0.091729      0.072626     -0.017455
     -0.87725     10.81524     14.35548        -0.039107     -0.165016     -0.070674
      8.26436     13.58072     14.51076        -0.100618     -0.055228     -0.039010
      8.52305      5.03777     16.26781        -0.016221      0.017230     -0.013183
      5.88123      8.53213     15.97175         0.000173     -0.002427      0.004912
      2.45530      2.02195     16.09253        -0.000984     -0.001701      0.008350
      2.39795     11.25295     16.23330         0.001404     -0.001503      0.007268
      0.32060      5.15391     16.08659         0.004025     -0.025391      0.005801
      2.16851     20.34562     16.15616         0.008727     -0.006272      0.002499
      4.66112     17.58802     16.09283        -0.004498     -0.000086     -0.002050
      9.18432     17.02064     16.23112         0.001830     -0.002237     -0.000892
     -1.10390     13.97632     16.23004        -0.000194      0.008546      0.009019
      9.66288      8.47408     17.21865         0.002986      0.003247      0.002999
     -1.01023     19.75531     18.28705        -0.007093      0.018415     -0.007316
      2.60320      7.96206     18.11098         0.001433     -0.010740     -0.005012
     -0.76222     10.73963     18.36960         0.002264      0.009280     -0.004578
      5.53727      2.60234     18.30711        -0.008623      0.006349      0.001739
      5.73622     11.36790     18.36283        -0.002655     -0.003778      0.000443
      1.86630     14.52936     18.46211         0.015059     -0.014774     -0.005319
      6.01581      6.33337     19.02159        -0.003676      0.006286      0.004513
      3.10414     15.92120     11.12257         0.001797     -0.003907      0.004960
      6.61323      3.84026     11.23983         0.002822      0.001342     -0.002912
     -1.94033     18.58833     11.32991        -0.001288     -0.007954      0.001043
      1.55774      6.40840     11.18752        -0.003647     -0.002536     -0.005279
     -3.30035     20.24677     16.06692         0.000480      0.022702      0.005288
      0.16007      8.49392     16.19591         0.005342      0.003919     -0.006458
      7.87345      1.98159     16.20987         0.002742      0.007866     -0.006135
      8.16630     11.02501     16.28805        -0.004408      0.004707     -0.009401
     10.57896      0.73985     11.14032        -0.001603     -0.000900      0.000052
      7.02705     12.65580     11.09276        -0.000941     -0.000811     -0.000752
     11.00882      9.51652     11.10351        -0.003702     -0.003329     -0.001594
      3.99966      5.23545     16.21082         0.000745     -0.000791     -0.003672
      0.55544     17.16316     16.26588        -0.000587     -0.001906     -0.003890
      4.63160     14.12405     16.36397        -0.007964      0.000252     -0.003253
      4.22666      0.76181     11.30059         0.000240      0.004822     -0.004629
      0.63674     12.83587     11.37765        -0.005035     -0.004618     -0.004595
     10.81160      5.08801     16.10755        -0.004866      0.009407      0.001515
      6.92354     17.30072     16.09033         0.000296     -0.006325      0.001249
     -2.04585     14.94659      9.31904        -0.003554     -0.000470      0.006825
     10.48651      5.13729      9.32042        -0.003323     -0.000458     -0.001098
      3.49278     10.45948      9.44490         0.002908      0.001439      0.004003
      6.97087     17.11089      9.42171         0.001037      0.005834      0.005968
      6.77252      7.94288      9.45757         0.003112     -0.002861      0.003436
     10.47551      5.20378     13.08374         0.074578     -0.050455      0.204807
      6.93924     17.18717     13.12099        -0.112955      0.000355      0.033655
      7.13106      7.88534     13.35519        -0.007705      0.039065     -0.042353
      1.08884      2.94599     13.52598         0.081142      0.022952      0.028595
      3.71192     19.41784     13.69506        -0.024953     -0.057893     -0.038811
      3.99855      9.87990     13.97869        -0.030150      0.010402      0.041667
     10.07569     14.94459     13.99761        -0.005100      0.022932      0.114966
      4.24566      0.78762     14.26888        -0.003790      0.041577     -0.060685
      0.56016     12.67259     14.37681        -0.016975      0.090732      0.020503
      4.16134      9.68483     17.89020        -0.000003      0.004360     -0.002508
      4.12193      0.76104     17.94103         0.003254     -0.009908     -0.018470
      0.52453     12.64988     18.09954        -0.004781      0.004642     -0.018921
      7.77734      7.28345     17.88673         0.002797      0.007925     -0.002909
 -----------------------------------------------------------------------------------
    total drift:                                0.003610      0.011572      0.000385
```

The whole job in r²SCAN+rVV10, with the crystal's run, took 92 minutes on a machine with 60 CPU cores. For each point the relaxation's driver returned the following. Its force is the largest on a free atom, after the crystal's are taken off.

| Point | Energy (eV) | Work added back (eV) | Largest force (eV/Å) | Surface energy (J/m²) | Expected further fall (J/m²) | Electronic cycles |
| --- | --- | --- | --- | --- | --- | --- |
| 1 | −1713.8021 | −0.0088 | 0.119 | 0.1928 | 0.0017 | 25 |
| 2 | −1713.8606 | −0.0100 | 0.030 | 0.1910 | 0.0002 | 20 |

At the lowest point, γ = (E_slab + W − N e_crystal)/2A = (−1713.8606 + (−0.0100) − 90 × (−19.11354))/(2 × 266.27) = 0.01192 eV/Å², or 0.191 J/m². PET-MAD gave 0.179. The largest force on a held atom is 0.28 eV/Å. The relaxation ends here, since the forces on free atoms are under 0.04 eV/Å.

To test the thickness, the same cut is relaxed in PET-MAD with more repeats and a deeper skin of free atoms, in the cut's own symmetry. It returned:

| Atoms | Thickness (Å) | Energy (eV) | Crystal's energy per atom (eV) | γ (J/m²) |
| --- | --- | --- | --- | --- |
| 90 | 10.90 | −254.8195 | −2.897632 | 0.1795 |
| 135 | 15.79 | −385.2266 | −2.897632 | 0.1791 |

Once relaxed it has Cl outermost. The atom that moved most is Cl 47, by 0.84 Å. The atoms are numbered in the order of VASP's output. In the table x and y lie in the face and z is the height above the slab's middle, all in Å. The move is from the atom's place in the crystal, and a positive outward move is away from the middle. Neighbours are counted out to the bonds' cutoffs.

| Atom | x | y | z | Move | Outward | Neighbours in the crystal, as cut and relaxed |
| --- | --- | --- | --- | --- | --- | --- |
| Cl 1 | 9.153 | 13.575 | −5.309 | 0.759 | −0.139 | 3, 2, 2 |
| Cl 2 | 5.149 | 11.511 | −5.392 | 0.427 | +0.144 | 3, 2, 2 |
| Cl 3 | 8.986 | 3.363 | −4.537 | 0.270 | −0.120 | 4, 3, 3 |
| Cl 4 | −0.789 | 6.891 | −4.710 | 0.386 | +0.304 | 4, 3, 3 |
| Cl 5 | 5.527 | 15.302 | −4.539 | 0.183 | +0.157 | 4, 3, 3 |
| Cl 6 | 8.257 | 9.680 | −4.592 | 0.388 | +0.211 | 4, 3, 3 |
| Cl 7 | 8.461 | 18.898 | −4.521 | 0.148 | +0.147 | 4, 3, 3 |
| Cl 8 | −0.267 | 16.396 | −3.930 | 0.660 | −0.269 | 3, 2, 3 |
| Cl 9 | 5.295 | 6.149 | −4.305 | 0.322 | +0.130 | 3, 2, 2 |
| Cl 10 | 1.575 | 9.311 | −3.543 | 0.684 | −0.477 | 4, 3, 3 |
| Cl 11 | 1.950 | 0.952 | −2.447 | 0.180 | −0.062 | 3, 3, 3 |
| Cl 12 | −0.548 | 3.992 | −2.414 | 0.073 | −0.061 | 2, 2, 2 |
| Cl 13 | 5.245 | 18.449 | −2.411 | 0.032 | −0.024 | 2, 2, 2 |
| Cl 14 | 8.792 | 6.577 | −2.455 | 0.100 | +0.066 | 2, 2, 2 |
| Cl 15 | 6.502 | 0.572 | −2.356 | 0.183 | 0.000 | 3, 3, 3 |
| Cl 16 | 8.756 | 15.868 | −2.353 | 0.111 | +0.013 | 2, 2, 2 |
| Cl 17 | −1.639 | 13.008 | −2.127 | 0.211 | −0.176 | 3, 3, 3 |
| Cl 18 | 2.911 | 12.708 | −2.453 | 0.516 | +0.183 | 3, 3, 3 |
| Cl 19 | 5.306 | 9.363 | −2.206 | 0.097 | −0.022 | 1, 1, 1 |
| Cl 20 | 2.889 | 4.275 | −0.721 | held |  | 3, 3, 3 |
| Cl 21 | 1.964 | 18.023 | −0.555 | held |  | 3, 3, 3 |
| Cl 22 | 5.421 | 15.378 | −0.494 | held |  | 4, 4, 4 |
| Cl 23 | 9.002 | 3.367 | −0.467 | held |  | 4, 4, 4 |
| Cl 24 | 5.694 | 6.071 | −0.411 | held |  | 3, 3, 3 |
| Cl 25 | 8.443 | 19.000 | −0.381 | held |  | 4, 4, 4 |
| Cl 26 | −0.977 | 16.323 | −0.355 | held |  | 3, 3, 3 |
| Cl 27 | −0.810 | 7.040 | −0.263 | held |  | 4, 4, 4 |
| Cl 28 | 8.639 | 9.641 | −0.021 | held |  | 4, 4, 4 |
| Cl 29 | 2.418 | 8.158 | 0.236 | held |  | 4, 4, 4 |
| Cl 30 | 5.465 | 11.703 | 0.487 | held |  | 4, 4, 4 |
| Cl 31 | −1.013 | 19.845 | 0.510 | held |  | 4, 4, 4 |
| Cl 32 | 1.997 | 14.521 | 0.511 | held |  | 4, 4, 4 |
| Cl 33 | 5.744 | 2.614 | 0.519 | held |  | 4, 4, 4 |
| Cl 34 | 12.040 | 1.689 | 0.555 | held |  | 3, 3, 3 |
| Cl 35 | 5.477 | 20.780 | 0.693 | held |  | 3, 3, 3 |
| Cl 36 | −0.877 | 10.815 | 0.718 | held |  | 3, 3, 3 |
| Cl 37 | 8.264 | 13.581 | 0.873 | held |  | 4, 4, 4 |
| Cl 38 | 8.523 | 5.038 | 2.630 | 0.689 | +0.246 | 3, 3, 2 |
| Cl 39 | 5.881 | 8.532 | 2.334 | 0.183 | −0.083 | 2, 2, 2 |
| Cl 40 | 2.455 | 2.022 | 2.455 | 0.145 | −0.004 | 2, 2, 2 |
| Cl 41 | 2.398 | 11.253 | 2.596 | 0.099 | +0.092 | 2, 2, 2 |
| Cl 42 | 0.321 | 5.154 | 2.449 | 0.259 | −0.088 | 3, 3, 3 |
| Cl 43 | 2.169 | 20.346 | 2.518 | 0.084 | −0.034 | 2, 2, 2 |
| Cl 44 | 4.661 | 17.588 | 2.455 | 0.174 | −0.135 | 3, 3, 3 |
| Cl 45 | 9.184 | 17.021 | 2.593 | 0.219 | −0.030 | 3, 3, 3 |
| Cl 46 | −1.104 | 13.976 | 2.592 | 0.086 | −0.072 | 1, 1, 1 |
| Cl 47 | 9.663 | 8.474 | 3.581 | 0.842 | −0.591 | 3, 2, 3 |
| Cl 48 | −1.010 | 19.755 | 4.649 | 0.324 | +0.251 | 4, 3, 3 |
| Cl 49 | 2.603 | 7.962 | 4.473 | 0.075 | +0.048 | 4, 3, 3 |
| Cl 50 | −0.762 | 10.740 | 4.732 | 0.265 | +0.250 | 3, 2, 2 |
| Cl 51 | 5.537 | 2.602 | 4.669 | 0.269 | +0.157 | 4, 3, 3 |
| Cl 52 | 5.736 | 11.368 | 4.725 | 0.358 | +0.096 | 4, 3, 3 |
| Cl 53 | 1.866 | 14.529 | 4.824 | 0.444 | −0.048 | 4, 3, 3 |
| Cl 54 | 6.016 | 6.333 | 5.384 | 0.441 | −0.064 | 3, 2, 2 |
| K 55 | 3.104 | 15.921 | −2.515 | 0.327 | +0.101 | 8, 6, 7 |
| K 56 | 6.613 | 3.840 | −2.398 | 0.034 | +0.015 | 8, 7, 7 |
| K 57 | −1.940 | 18.588 | −2.308 | 0.091 | −0.065 | 8, 7, 7 |
| K 58 | 1.558 | 6.408 | −2.450 | 0.151 | +0.136 | 7, 6, 6 |
| K 59 | −3.300 | 20.247 | 2.429 | 0.202 | −0.050 | 8, 6, 6 |
| K 60 | 0.160 | 8.494 | 2.558 | 0.105 | +0.048 | 8, 7, 8 |
| K 61 | 7.873 | 1.982 | 2.572 | 0.439 | +0.052 | 8, 6, 6 |
| K 62 | 8.166 | 11.025 | 2.650 | 0.316 | +0.071 | 7, 6, 6 |
| Cs 63 | 10.579 | 0.740 | −2.497 | 0.106 | +0.065 | 12, 10, 10 |
| Cs 64 | 7.027 | 12.656 | −2.545 | 0.234 | +0.208 | 12, 12, 12 |
| Cs 65 | −1.759 | 9.517 | −2.534 | 0.253 | +0.205 | 9, 8, 8 |
| Cs 66 | 4.000 | 5.235 | 2.573 | 0.164 | +0.113 | 12, 11, 10 |
| Cs 67 | 0.555 | 17.163 | 2.628 | 0.142 | +0.072 | 12, 10, 10 |
| Cs 68 | 4.632 | 14.124 | 2.726 | 0.178 | +0.163 | 9, 8, 8 |
| Au 69 | 4.227 | 0.762 | −2.337 | 0.116 | −0.061 | 2, 2, 2 |
| Au 70 | 0.637 | 12.836 | −2.260 | 0.197 | −0.072 | 2, 2, 2 |
| Au 71 | 10.812 | 5.088 | 2.470 | 0.285 | −0.025 | 2, 2, 2 |
| Au 72 | 6.924 | 17.301 | 2.453 | 0.137 | −0.109 | 2, 2, 2 |
| Hg 73 | −2.046 | 14.947 | −4.319 | 0.766 | −0.517 | 2, 2, 2 |
| Hg 74 | 10.487 | 5.137 | −4.317 | 0.287 | −0.235 | 2, 2, 2 |
| Hg 75 | 3.493 | 10.459 | −4.193 | 0.445 | −0.340 | 2, 2, 2 |
| Hg 76 | 6.971 | 17.111 | −4.216 | 0.067 | −0.046 | 2, 2, 2 |
| Hg 77 | 6.773 | 7.943 | −4.180 | 0.286 | +0.026 | 2, 2, 2 |
| Hg 78 | 10.476 | 5.204 | −0.554 | held |  | 2, 2, 2 |
| Hg 79 | 6.939 | 17.187 | −0.517 | held |  | 2, 2, 2 |
| Hg 80 | 7.131 | 7.885 | −0.282 | held |  | 2, 2, 2 |
| Hg 81 | 1.089 | 2.946 | −0.112 | held |  | 2, 2, 2 |
| Hg 82 | 3.712 | 19.418 | 0.057 | held |  | 2, 2, 2 |
| Hg 83 | 3.999 | 9.880 | 0.341 | held |  | 2, 2, 2 |
| Hg 84 | 10.076 | 14.945 | 0.360 | held |  | 2, 2, 2 |
| Hg 85 | 4.246 | 0.788 | 0.631 | held |  | 2, 2, 2 |
| Hg 86 | 0.560 | 12.673 | 0.739 | held |  | 2, 2, 2 |
| Hg 87 | 4.161 | 9.685 | 4.253 | 0.193 | −0.086 | 2, 2, 2 |
| Hg 88 | 4.122 | 0.761 | 4.303 | 0.192 | −0.073 | 2, 2, 2 |
| Hg 89 | 0.525 | 12.650 | 4.462 | 0.280 | −0.149 | 2, 2, 2 |
| Hg 90 | 7.777 | 7.283 | 4.249 | 0.696 | −0.532 | 2, 2, 2 |

These are the cut slab's bonds that have an atom within 2 Å of the outermost ones, with the same pairs of atoms after relaxing.

| Bond | Count | Mean and range as cut (Å) | Relaxed (Å) |
| --- | --- | --- | --- |
| Hg–Cl | 18 | 2.340 (2.31 to 2.38) | 2.330 (2.30 to 2.36) |
| Cs–Cl | 16 | 3.631 (3.33 to 4.06) | 3.617 (3.44 to 3.82) |
| K–Cl | 13 | 3.154 (3.03 to 3.25) | 3.209 (3.10 to 3.29) |

Over the orderings F1-1, F1-2 and F1-4, which stand for 100% of the weight at 300 K, the lowest face in DFT averages 0.19 J/m², with a spread of 0.00. The weighted mean is (0.511 × 0.195 + 0.383 × 0.196 + 0.105 × 0.191)/0.999 = 0.195 J/m².

### Result

Of the 2 faces calculated in r²SCAN+rVV10, the lowest is (010) at 0.19 ± 0.01 J/m², with Cl outermost. Its cut breaks 5 Cs–Cl bonds and 3 K–Cl bonds in each surface cell. Making two such faces takes 2γ = 0.39 J/m², or 24 meV/Å². Next comes (001) at 0.21 ± 0.01 J/m². Within the error bars (010) ties with (001). PET-MAD gives 0.18 and 0.19 for these. The error bars cover further relaxation, the thickness and the mesh. They don't cover the functional's own error. In PET-MAD the 11 faces run from 0.18 to 0.28 J/m².

By PET-MAD's energies the equilibrium crystal has the most area on (001) (17% of its area), (1 0 −1) (15%) and (010) (15%), with a mean of 0.20 J/m².

### Limits

The faces are clean, in vacuum and at 0 K, and have the crystal's own composition. A rearrangement that one shake missed, a reconstruction in a larger cell, another termination or adsorbed molecules could lower them. The two sides of (010) differ, so its energy is their mean. The two sides of (001) differ, so its energy is their mean. Spin–orbit coupling is left out, though it is strong in Au and Hg.

## Band edges against the vacuum of Cs₃K₄Hg₉Au₂Cl₂₇, polymorph F1

### Set-up

The slabs are cut from F1-1, the ordering of polymorph F1 that stands for the most weight at 300 K, 51%. The slabs are those of the surface energies, with the same indices.

A crystal's levels have no zero of their own, so a slab ties them to the vacuum. A thin slab's own levels are moved by its faces and by confinement, so the crystal's edges are carried into it instead, by the potential at the cores of the atoms in its middle. The ionisation energy runs from the valence top to the vacuum, and the electron affinity from the conduction bottom. Both depend on the face, through its dipole.

### The crystal

In r²SCAN+rVV10 on a 3×3×2 mesh, VASP printed the potential at each atom's core, and the levels at the k-points of the two edges:

```
 average (electrostatic) potential at core
       1-150.8117       2-150.9512       3-151.4709       4-151.4665       5-151.4923
       6-151.4789       7-151.4915       8-151.6470       9-151.5667      10-151.5443
      11-151.5130      12-150.8153      13-151.4268      14-151.5033      15-151.5039
      16-151.5808      17-151.4532      18-151.4441      19-150.7541      20-151.4008
      21-150.8401      22-151.3629      23-151.4353      24-151.5631      25-151.6027
      26-151.4482      27-151.6054      28 -83.5559      29 -83.4498      30 -83.4516
      31 -83.5167      32 -75.1455      33 -75.1158      34 -75.0437      35 -97.0108
      36 -97.0815      37 -98.8509      38 -98.8082      39 -98.6963      40 -98.6179
      41 -98.7882      42 -98.7989      43 -98.7767      44 -98.7605      45 -98.7797

 k-point     9 :       0.3333    0.3333    0.5000
  band No.  band energies     occupation 
    233       0.5294      2.00000
    234       0.6292      2.00000
    235       0.6699      2.00000
    236       3.8826      0.00000
    237       3.9867      0.00000
    238       4.0900      0.00000

 k-point     1 :       0.0000    0.0000    0.0000
  band No.  band energies     occupation 
    233       0.5483      2.00000
    234       0.6274      2.00000
    235       0.6366      2.00000
    236       3.3899      0.00000
    237       3.8391      0.00000
    238       4.0994      0.00000
```

The highest filled level is 0.670 eV and the lowest empty one 3.390, on the crystal's own zero. The band structure of this state, which has more k-points and is given with its DFT results, found its top 0.000 eV above the mesh's, so at 0.670 eV, and a gap of 2.720.

### The (010) face

The slab has 45 atoms in 1 repeat of the crystal, and as cut is 9.0 Å thick. No thicker one was run in DFT.

This is VASP's electrostatic energy of an electron, averaged over planes, on the slab's own zero. Each pair is a height above the slab's middle in Å and the energy in eV.

```
−12.17 3.216; −11.67 3.216; −11.17 3.215; −10.67 3.215; −10.17 3.215; −9.67 3.215; −9.17 3.215; −8.67 3.215; −8.17 3.215; −7.67 3.215; −7.17 3.214; −6.67 3.211; −6.17 3.195; −5.67 3.114; −5.17 2.690; −4.67 0.854; −4.17 −1.400; −3.67 −5.190; −3.17 −9.046; −2.67 −5.785; −2.17 −1.631; −1.67 −0.674; −1.17 −3.410; −0.67 −6.903; −0.17 −7.854; 0.33 −7.021; 0.83 −3.558; 1.33 −1.547; 1.83 −2.712; 2.33 −5.809; 2.83 −10.162; 3.33 −7.347; 3.83 −3.012; 4.33 −0.978; 4.83 1.194; 5.33 2.002; 5.83 2.152; 6.33 2.180; 6.83 2.185; 7.33 2.186; 7.83 2.186; 8.33 2.186; 8.83 2.186; 9.33 2.186; 9.83 2.186; 10.33 2.186; 10.83 2.186; 11.33 2.186; 11.83 2.186; 12.33 2.186
```

The vacuum level, read 1.5 Å from the cell's edge, is 3.215 eV below the slab and 2.186 above it. It changes by 0.000 eV over the next 0.7 Å inward.

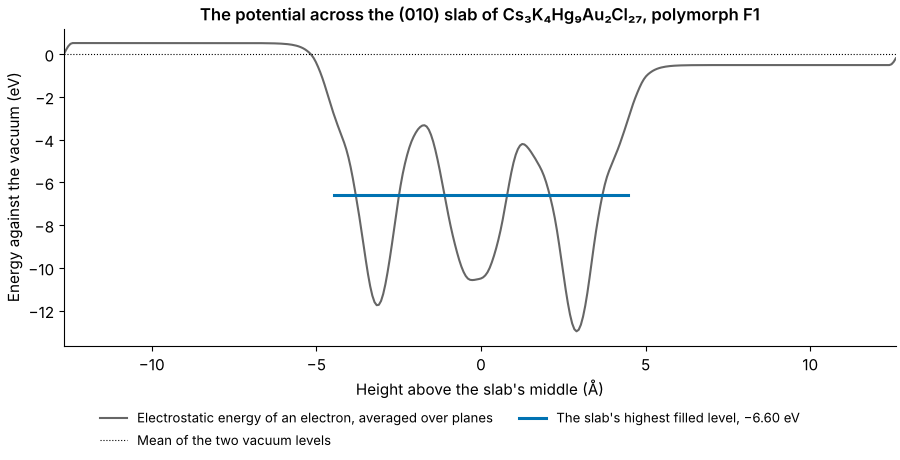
The potential across the (010) slab in r²SCAN+rVV10, with the slab's own highest filled level. The step at the cell's edge is the dipole correction.

VASP printed the potential at each atom's core, and the levels at the k-points of the slab's highest filled one and its lowest empty one:

```
 average (electrostatic) potential at core
       1-155.6903       2-155.9466       3-154.8946       4-155.6853       5-155.0696
       6-155.8061       7-156.0416       8-155.8651       9-156.0107      10-156.0292
      11-156.1862      12-156.3543      13-156.0978      14-156.2360      15-156.0053
      16-156.5464      17-156.2827      18-156.5359      19-156.3840      20-156.5960
      21-156.5328      22-155.5850      23-156.1682      24-156.5212      25-155.6534
      26-156.4934      27-156.6409      28 -88.4216      29 -88.3505      30 -88.4882
      31 -89.1463      32 -79.9300      33 -80.2500      34 -80.4166      35-101.7179
      36-101.9063      37-103.3845      38-103.2055      39-103.1730      40-103.3432
      41-103.4222      42-103.5792      43-103.6917      44-103.7336      45-103.9196

 k-point     3 :       0.0000    0.5000    0.0000
  band No.  band energies     occupation 
    233      -4.0845      2.00000
    234      -4.0135      2.00000
    235      -3.8951      2.00000
    236      -1.0736      0.00000
    237      -1.0632      0.00000
    238      -0.7540      0.00000

 k-point     1 :       0.0000    0.0000    0.0000
  band No.  band energies     occupation 
    233      -4.0787      2.00000
    234      -4.0202      2.00000
    235      -3.9407      2.00000
    236      -1.2138      0.00000
    237      -0.9183      0.00000
    238      -0.6750      0.00000
```

The potential at each atom's core, in eV, is compared with that at the same site of the crystal. The atoms marked as inner give the shift between the two zeros, and the others show how far the face's influence reaches.

| Atom | Height (Å) | In the slab | In the crystal | Shift | Inner |
| --- | --- | --- | --- | --- | --- |
| Cl 1 | −4.48 | −155.690 | −151.513 | −4.177 |  |
| Cl 2 | −4.18 | −155.947 | −151.427 | −4.520 |  |
| Cl 4 | −3.51 | −155.685 | −151.363 | −4.322 |  |
| Hg 37 | −3.44 | −103.385 | −98.780 | −4.605 |  |
| Cl 3 | −3.42 | −154.895 | −150.754 | −4.141 |  |
| Cs 32 | −3.31 | −79.930 | −75.116 | −4.814 |  |
| Hg 38 | −3.22 | −103.206 | −98.799 | −4.407 |  |
| Hg 39 | −3.13 | −103.173 | −98.696 | −4.477 |  |
| Cl 7 | −3.09 | −156.042 | −151.444 | −4.597 |  |
| Cl 5 | −3.04 | −155.070 | −150.812 | −4.258 |  |
| Cl 6 | −3.00 | −155.806 | −151.401 | −4.405 |  |
| Cl 8 | −2.77 | −155.865 | −151.605 | −4.260 |  |
| K 28 | −2.52 | −88.422 | −83.517 | −4.905 |  |
| Cl 9 | −2.14 | −156.011 | −151.567 | −4.444 |  |
| Au 35 | −1.36 | −101.718 | −97.011 | −4.707 | yes |
| Cl 10 | −1.05 | −156.029 | −151.492 | −4.537 | yes |
| Hg 40 | −0.76 | −103.343 | −98.808 | −4.535 | yes |
| K 29 | −0.76 | −88.350 | −83.452 | −4.899 | yes |
| Cl 11 | −0.74 | −156.186 | −151.503 | −4.683 | yes |
| Cl 12 | −0.54 | −156.354 | −151.563 | −4.791 | yes |
| Cl 13 | −0.29 | −156.098 | −151.492 | −4.606 | yes |
| Cl 14 | −0.16 | −156.236 | −151.435 | −4.801 | yes |
| Hg 41 | −0.15 | −103.422 | −98.788 | −4.634 | yes |
| Cl 15 | −0.12 | −156.005 | −150.951 | −5.054 | yes |
| Cl 16 | 0.34 | −156.546 | −151.479 | −5.067 | yes |
| Hg 42 | 0.38 | −103.579 | −98.760 | −4.819 | yes |
| Cl 17 | 0.38 | −156.283 | −151.581 | −4.702 | yes |
| K 30 | 0.40 | −88.488 | −83.556 | −4.932 | yes |
| Cl 18 | 0.60 | −156.536 | −151.603 | −4.933 | yes |
| Au 36 | 1.16 | −101.906 | −97.082 | −4.825 | yes |
| Cl 19 | 1.80 | −156.384 | −151.544 | −4.840 | yes |
| Cs 33 | 2.02 | −80.250 | −75.044 | −5.206 |  |
| Cl 20 | 2.51 | −156.596 | −151.504 | −5.092 |  |
| Hg 43 | 2.63 | −103.692 | −98.618 | −5.074 |  |
| Cl 23 | 2.83 | −156.168 | −151.471 | −4.697 |  |
| Cl 22 | 2.84 | −155.585 | −150.815 | −4.770 |  |
| Hg 44 | 2.85 | −103.734 | −98.851 | −4.883 |  |
| Cs 34 | 2.89 | −80.417 | −75.145 | −5.271 |  |
| Cl 21 | 2.93 | −156.533 | −151.466 | −5.066 |  |
| Cl 25 | 3.14 | −155.653 | −150.840 | −4.813 |  |
| Hg 45 | 3.20 | −103.920 | −98.777 | −5.143 |  |
| Cl 24 | 3.23 | −156.521 | −151.453 | −5.068 |  |
| K 31 | 3.66 | −89.146 | −83.450 | −5.697 |  |
| Cl 26 | 4.00 | −156.493 | −151.448 | −5.045 |  |
| Cl 27 | 4.35 | −156.641 | −151.647 | −4.994 |  |

The 17 inner atoms' mean shift is −4.786 eV, with a scatter of 0.140 about a slope that, if it went on, would drop 0.40 eV from the middle to a side.

No band edges are taken from this face, since its two sides differ, and its middle holds a field of about 0.09 V/Å, in a slab 9 Å thick. Its own highest filled level lies 7.11 and 6.08 eV under the vacuum below and above.

### The (001) face

The slab has 45 atoms in 1 repeat of the crystal, and as cut is 15.8 Å thick. No thicker one was run in DFT.

This is VASP's electrostatic energy of an electron, averaged over planes, on the slab's own zero. Each pair is a height above the slab's middle in Å and the energy in eV.

```
−15.59 3.536; −15.09 3.536; −14.59 3.536; −14.09 3.536; −13.59 3.536; −13.09 3.536; −12.59 3.536; −12.09 3.536; −11.59 3.536; −11.09 3.536; −10.59 3.535; −10.09 3.529; −9.59 3.496; −9.09 3.314; −8.59 2.315; −8.09 0.959; −7.59 1.504; −7.09 −1.473; −6.59 −6.477; −6.09 −7.230; −5.59 −3.446; −5.09 −2.121; −4.59 −2.919; −4.09 −4.475; −3.59 −4.788; −3.09 −6.338; −2.59 −5.735; −2.09 −4.366; −1.59 −1.523; −1.09 −1.374; −0.59 −3.387; −0.09 −6.885; 0.41 −7.934; 0.91 −3.668; 1.41 −1.258; 1.91 −2.322; 2.41 −5.090; 2.91 −3.885; 3.41 −3.471; 3.91 −5.144; 4.41 −6.061; 4.91 −2.551; 5.41 −2.275; 5.91 −4.626; 6.41 −4.381; 6.91 −0.104; 7.41 2.044; 7.91 1.600; 8.41 1.557; 8.91 3.202; 9.41 3.620; 9.91 3.699; 10.41 3.713; 10.91 3.715; 11.41 3.715; 11.91 3.715; 12.41 3.714; 12.91 3.714; 13.41 3.713; 13.91 3.713; 14.41 3.713; 14.91 3.712; 15.41 3.712
```

The vacuum level, read 1.5 Å from the cell's edge, is 3.536 eV below the slab and 3.713 above it. It changes by 0.000 eV over the next 0.7 Å inward.

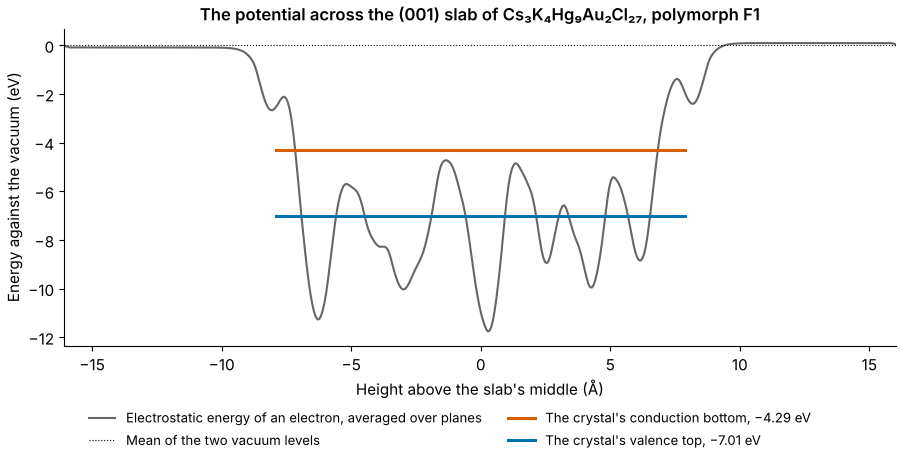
The potential across the (001) slab in r²SCAN+rVV10, with the crystal's band edges placed on it.

VASP printed the potential at each atom's core, and the levels at the k-points of the slab's highest filled one and its lowest empty one:

```
 average (electrostatic) potential at core
       1-155.3104       2-155.2089       3-155.4228       4-155.2310       5-155.6949
       6-155.0605       7-155.6332       8-155.5991       9-155.3059      10-155.5886
      11-154.9108      12-155.5910      13-155.5444      14-155.5273      15-155.4961
      16-155.4934      17-155.6403      18-155.1810      19-154.9719      20-155.5999
      21-155.3561      22-154.9300      23-155.4482      24-155.3891      25-155.2562
      26-154.5269      27-155.0987      28 -87.6204      29 -87.5412      30 -87.7512
      31 -87.7559      32 -79.7378      33 -79.3320      34 -79.1472      35-100.7388
      36-101.0922      37-102.7886      38-102.6487      39-102.8261      40-102.9515
      41-102.8922      42-102.8062      43-102.4646      44-102.5026      45-102.5224

 k-point     1 :       0.0000    0.0000    0.0000
  band No.  band energies     occupation 
    233      -3.4041      2.00000
    234      -3.2785      2.00000
    235      -3.2336      2.00000
    236      -0.5146      0.00000
    237      -0.2885      0.00000
    238       0.1343      0.00000
```

The potential at each atom's core, in eV, is compared with that at the same site of the crystal. The atoms marked as inner give the shift between the two zeros, and the others show how far the face's influence reaches.

| Atom | Height (Å) | In the slab | In the crystal | Shift | Inner |
| --- | --- | --- | --- | --- | --- |
| Cl 1 | −8.13 | −155.310 | −151.513 | −3.797 |  |
| Cl 2 | −6.70 | −155.209 | −151.471 | −3.738 |  |
| Hg 37 | −6.46 | −102.789 | −98.799 | −3.990 |  |
| Au 35 | −6.42 | −100.739 | −97.082 | −3.657 |  |
| Cs 32 | −6.34 | −79.738 | −75.116 | −4.622 |  |
| Cl 3 | −6.13 | −155.423 | −151.563 | −3.860 |  |
| Cl 4 | −5.87 | −155.231 | −151.466 | −3.764 |  |
| Cl 5 | −5.19 | −155.695 | −151.567 | −4.128 |  |
| Cs 33 | −4.38 | −79.332 | −75.044 | −4.288 |  |
| Hg 38 | −4.37 | −102.649 | −98.777 | −3.872 |  |
| Cl 6 | −4.13 | −155.060 | −150.812 | −4.249 |  |
| Cl 7 | −3.57 | −155.633 | −151.503 | −4.130 |  |
| Hg 39 | −3.14 | −102.826 | −98.788 | −4.038 |  |
| Cl 8 | −3.12 | −155.599 | −151.427 | −4.172 |  |
| Cl 9 | −2.95 | −155.306 | −151.448 | −3.858 |  |
| Cl 10 | −2.63 | −155.589 | −151.581 | −4.008 | yes |
| Cl 11 | −2.19 | −154.911 | −150.815 | −4.095 | yes |
| K 28 | −2.02 | −87.620 | −83.517 | −4.104 | yes |
| Hg 40 | −1.88 | −102.951 | −98.780 | −4.172 | yes |
| Cl 12 | −1.02 | −155.591 | −151.544 | −4.047 | yes |
| Cl 13 | −0.49 | −155.544 | −151.444 | −4.100 | yes |
| Cl 14 | 0.01 | −155.527 | −151.479 | −4.048 | yes |
| Au 36 | 0.19 | −101.092 | −97.011 | −4.081 | yes |
| Cs 34 | 0.19 | −79.147 | −75.145 | −4.002 | yes |
| Hg 41 | 0.22 | −102.892 | −98.851 | −4.041 | yes |
| Cl 15 | 0.48 | −155.496 | −151.401 | −4.095 | yes |
| Cl 16 | 0.75 | −155.493 | −151.435 | −4.058 | yes |
| Cl 17 | 1.60 | −155.640 | −151.647 | −3.993 | yes |
| Hg 42 | 2.17 | −102.806 | −98.760 | −4.046 | yes |
| K 29 | 2.42 | −87.541 | −83.452 | −4.090 | yes |
| Cl 18 | 2.61 | −155.181 | −151.363 | −3.818 | yes |
| Cl 19 | 2.62 | −154.972 | −150.840 | −4.132 | yes |
| Cl 20 | 3.41 | −155.600 | −151.603 | −3.997 |  |
| Hg 43 | 3.66 | −102.465 | −98.696 | −3.768 |  |
| Cl 21 | 3.88 | −155.356 | −151.504 | −3.852 |  |
| K 30 | 4.35 | −87.751 | −83.450 | −4.301 |  |
| Cl 22 | 4.40 | −154.930 | −150.951 | −3.979 |  |
| Cl 23 | 4.43 | −155.448 | −151.605 | −3.843 |  |
| Hg 44 | 5.00 | −102.503 | −98.618 | −3.885 |  |
| Cl 24 | 5.58 | −155.389 | −151.492 | −3.897 |  |
| Cl 26 | 6.03 | −154.527 | −150.754 | −3.773 |  |
| K 31 | 6.26 | −87.756 | −83.556 | −4.200 |  |
| Cl 25 | 6.30 | −155.256 | −151.453 | −3.803 |  |
| Hg 45 | 6.63 | −102.522 | −98.808 | −3.714 |  |
| Cl 27 | 8.22 | −155.099 | −151.492 | −3.607 |  |

The 17 inner atoms' mean shift is −4.055 eV, with a scatter of 0.070 about a slope that, if it went on, would drop 0.12 eV from the middle to a side.

So the crystal's valence top lies at 0.670 + (−4.055) = −3.385 eV on the slab's zero. The ionisation energy is 3.625 − (−3.385) = 7.009 eV, as the mean of 6.92 below and 7.10 above. The electron affinity is that less the gap, 7.009 − 2.720 = 4.289 eV.

At each point of the relaxation the driver returned the mean vacuum level and the held cores' mean potential, in eV.

| Point | Vacuum | Cores | Difference |
| --- | --- | --- | --- |
| 1 | 3.628 | −130.482 | 134.110 |
| 2 | 3.624 | −130.470 | 134.094 |

For both energies the error in eV is 0.070 for the inner cores' scatter, 0.121 for the field inside, 0.016 for the last step of the relaxation and 0.005 for the mesh, which combine as √(0.070² + 0.121² + 0.016² + 0.005²) = 0.141, with the mesh's taken from (010). The slab's highest filled level lies 0.15 eV above the crystal's valence top. Within the atoms' spheres it is 51% Au d, 43% Cl p and 5% Hg d, with 96% on the 27% of the atoms that lie within 2.5 Å of the outermost. The slab's lowest empty level lies 0.15 eV above the crystal's conduction bottom. Within the atoms' spheres it is 36% Hg s, 29% Cl p and 13% Hg d, with 16% on the 27% of the atoms that lie within 2.5 Å of the outermost.

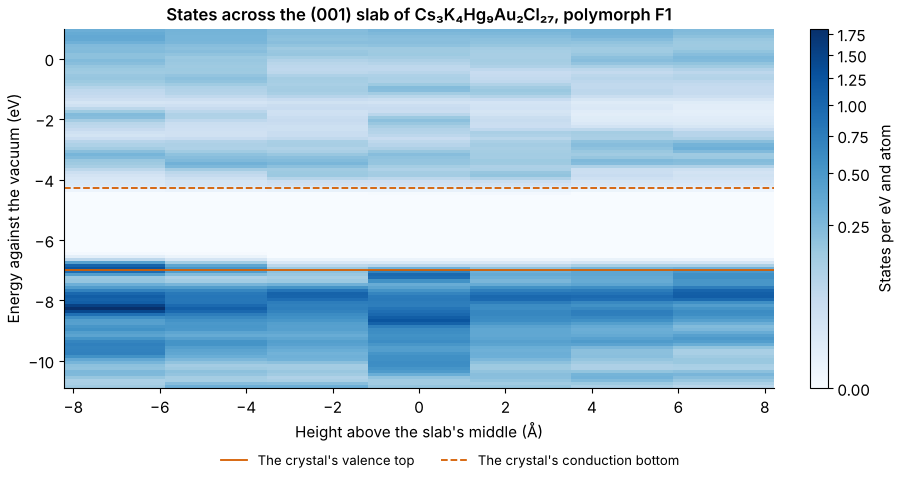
The density of states in slices across the (001) slab in r²SCAN+rVV10, counting only what lies within the atoms' spheres, with each atom shared between its two nearest slices. It comes from a 2×2×1 mesh with each level broadened by a Gaussian of 0.1 eV, so edges are blurred and a wide band can show false dips. The colour scale is stretched at its low end, so that faint states show.

These are the states per eV and atom near the edges, by slices of height in Å. Energies are in eV from the crystal's valence top.

| Energy | −8.2 to −5.9 | −5.9 to −3.5 | −3.5 to −1.2 | −1.2 to 1.2 | 1.2 to 3.5 | 3.5 to 5.9 | 5.9 to 8.2 |
| --- | --- | --- | --- | --- | --- | --- | --- |
| −2.45 | 0.723 | 0.538 | 0.419 | 0.525 | 0.397 | 0.407 | 0.329 |
| −2.25 | 0.532 | 0.429 | 0.384 | 0.577 | 0.390 | 0.421 | 0.485 |
| −2.05 | 0.438 | 0.390 | 0.382 | 0.595 | 0.377 | 0.327 | 0.339 |
| −1.85 | 0.518 | 0.514 | 0.424 | 0.733 | 0.412 | 0.347 | 0.237 |
| −1.65 | 0.445 | 0.549 | 0.515 | 1.239 | 0.602 | 0.563 | 0.433 |
| −1.45 | 0.890 | 0.758 | 0.611 | 0.985 | 0.660 | 0.738 | 0.588 |
| −1.25 | 1.813 | 1.084 | 0.739 | 0.828 | 0.602 | 0.635 | 0.539 |
| −1.05 | 1.108 | 0.817 | 0.762 | 0.752 | 0.755 | 0.651 | 0.580 |
| −0.85 | 1.110 | 0.821 | 1.039 | 0.774 | 0.987 | 0.954 | 1.125 |
| −0.65 | 0.701 | 0.668 | 0.842 | 0.541 | 0.741 | 0.767 | 1.027 |
| −0.45 | 0.308 | 0.272 | 0.297 | 0.338 | 0.343 | 0.387 | 0.524 |
| −0.25 | 0.173 | 0.115 | 0.136 | 0.907 | 0.314 | 0.356 | 0.570 |
| −0.05 | 0.923 | 0.448 | 0.204 | 0.693 | 0.313 | 0.380 | 0.495 |
| 0.15 | 1.042 | 0.381 | 0.076 | 0.090 | 0.081 | 0.124 | 0.120 |
| 0.35 | 0.074 | 0.023 | 0.002 | 0.002 | 0.002 | 0.003 | 0.002 |
| 0.55 | 0.000 | 0.000 | 0.000 | 0.000 | 0.000 | 0.000 | 0.000 |
| 0.75 | 0.000 | 0.000 | 0.000 | 0.000 | 0.000 | 0.000 | 0.000 |
| 0.95 | 0.000 | 0.000 | 0.000 | 0.000 | 0.000 | 0.000 | 0.000 |
| 1.35 | 0.000 | 0.000 | 0.000 | 0.000 | 0.000 | 0.000 | 0.000 |
| 1.55 | 0.000 | 0.000 | 0.000 | 0.000 | 0.000 | 0.000 | 0.000 |
| 1.75 | 0.000 | 0.000 | 0.000 | 0.000 | 0.000 | 0.000 | 0.000 |
| 1.95 | 0.000 | 0.000 | 0.000 | 0.000 | 0.000 | 0.000 | 0.000 |
| 2.15 | 0.000 | 0.000 | 0.000 | 0.000 | 0.000 | 0.000 | 0.000 |
| 2.35 | 0.000 | 0.000 | 0.000 | 0.000 | 0.000 | 0.000 | 0.000 |
| 2.55 | 0.000 | 0.000 | 0.000 | 0.000 | 0.000 | 0.000 | 0.000 |
| 2.75 | 0.007 | 0.012 | 0.016 | 0.016 | 0.014 | 0.008 | 0.007 |
| 2.95 | 0.016 | 0.026 | 0.042 | 0.040 | 0.045 | 0.021 | 0.019 |
| 3.15 | 0.027 | 0.059 | 0.161 | 0.137 | 0.190 | 0.050 | 0.031 |
| 3.35 | 0.078 | 0.138 | 0.145 | 0.110 | 0.115 | 0.045 | 0.038 |
| 3.55 | 0.153 | 0.300 | 0.262 | 0.181 | 0.155 | 0.226 | 0.218 |
| 3.75 | 0.243 | 0.223 | 0.210 | 0.199 | 0.140 | 0.176 | 0.160 |
| 3.95 | 0.219 | 0.145 | 0.120 | 0.175 | 0.134 | 0.165 | 0.243 |
| 4.15 | 0.111 | 0.113 | 0.128 | 0.089 | 0.137 | 0.220 | 0.288 |
| 4.35 | 0.043 | 0.052 | 0.067 | 0.052 | 0.083 | 0.121 | 0.115 |
| 4.55 | 0.034 | 0.034 | 0.048 | 0.091 | 0.120 | 0.135 | 0.088 |
| 4.75 | 0.073 | 0.041 | 0.038 | 0.126 | 0.043 | 0.028 | 0.021 |
| 4.95 | 0.140 | 0.070 | 0.056 | 0.207 | 0.053 | 0.010 | 0.009 |
| 5.15 | 0.236 | 0.108 | 0.036 | 0.081 | 0.028 | 0.007 | 0.006 |

### The hybrid's correction

A semilocal functional usually puts a crystal's filled levels too high and its gap too narrow. The effect of the hybrid HSE06 is found on a thin slab of 45 atoms cut on (010) and relaxed in PET-MAD, and on the crystal. Each is run in both functionals at one geometry, cutoff (500 eV) and mesh, so that those errors cancel. The slab gives the move of the valence top against the vacuum, and the crystal the change of the gap.

The thin slab in r²SCAN+rVV10, with its cycles, its levels at the two edges and its planar average:

```
       N       E                     dE             d eps       ncg     rms          rms(c)
DAV:   1    -0.856510351503E+03   -0.85651E+03   -0.99112E+00   750   0.123E+01    0.687E+00
DAV:   2    -0.856497160315E+03    0.13191E-01   -0.70828E-01   930   0.342E+00    0.624E+00
DAV:   3    -0.856463832282E+03    0.33328E-01   -0.96347E-02  1065   0.171E+00    0.461E+00
DAV:   4    -0.856450685696E+03    0.13147E-01   -0.16971E-01   975   0.200E+00    0.150E+00
DAV:   5    -0.856447491436E+03    0.31943E-02   -0.43957E-02   885   0.999E-01    0.745E-01
DAV:   6    -0.856447060874E+03    0.43056E-03   -0.15687E-02  1050   0.613E-01    0.413E-01
DAV:   7    -0.856446167827E+03    0.89305E-03   -0.22738E-03   915   0.286E-01    0.289E-01
DAV:   8    -0.856445996818E+03    0.17101E-03   -0.13512E-03   915   0.131E-01    0.148E-01
DAV:   9    -0.856446368602E+03   -0.37178E-03   -0.53533E-04   975   0.130E-01    0.854E-02
DAV:  10    -0.856446743677E+03   -0.37507E-03   -0.24629E-04   825   0.639E-02    0.723E-02
DAV:  11    -0.856447470943E+03   -0.72727E-03   -0.24976E-04   705   0.787E-02    0.457E-02
DAV:  12    -0.856448094842E+03   -0.62390E-03   -0.47419E-04   810   0.657E-02    0.338E-02
DAV:  13    -0.856448720731E+03   -0.62589E-03   -0.20025E-04   720   0.508E-02    0.253E-02
DAV:  14    -0.856449399542E+03   -0.67881E-03   -0.18544E-04   735   0.509E-02    0.189E-02
DAV:  15    -0.856449776418E+03   -0.37688E-03   -0.14086E-04   675   0.372E-02    0.161E-02
DAV:  16    -0.856449885515E+03   -0.10910E-03   -0.14750E-05   465   0.212E-02    0.136E-02
DAV:  17    -0.856450075581E+03   -0.19007E-03   -0.34688E-05   540   0.240E-02    0.983E-03
DAV:  18    -0.856450273597E+03   -0.19802E-03   -0.51738E-05   600   0.218E-02    0.624E-03
DAV:  19    -0.856450347484E+03   -0.73886E-04   -0.11030E-05   480   0.166E-02    0.625E-03
DAV:  20    -0.856450377765E+03   -0.30282E-04   -0.60743E-06   405   0.161E-02    0.496E-03
DAV:  21    -0.856450419872E+03   -0.42106E-04   -0.33002E-05   525   0.169E-02    0.352E-03
DAV:  22    -0.856450437188E+03   -0.17316E-04   -0.32026E-06   465   0.122E-02    0.325E-03
DAV:  23    -0.856450448478E+03   -0.11290E-04   -0.23710E-06   405   0.915E-03
   1 F= -.85645045E+03 E0= -.85645045E+03  d E =-.142890E-20

 k-point     1 :       0.0000    0.0000    0.0000
  band No.  band energies     occupation 
    233      -4.0415      2.00000
    234      -4.0072      2.00000
    235      -3.9242      2.00000
    236      -1.2243      0.00000
    237      -0.9059      0.00000
    238      -0.6760      0.00000

−12.17 3.237; −11.67 3.237; −11.17 3.237; −10.67 3.237; −10.17 3.237; −9.67 3.238; −9.17 3.238; −8.67 3.239; −8.17 3.239; −7.67 3.239; −7.17 3.239; −6.67 3.236; −6.17 3.220; −5.67 3.136; −5.17 2.691; −4.67 0.755; −4.17 −1.526; −3.67 −5.370; −3.17 −8.937; −2.67 −5.505; −2.17 −1.544; −1.67 −0.564; −1.17 −3.382; −0.67 −6.887; −0.17 −7.841; 0.33 −7.008; 0.83 −3.545; 1.33 −1.521; 1.83 −2.592; 2.33 −5.511; 2.83 −10.075; 3.33 −7.646; 3.83 −3.150; 4.33 −1.140; 4.83 1.097; 5.33 1.963; 5.83 2.124; 6.33 2.154; 6.83 2.159; 7.33 2.160; 7.83 2.159; 8.33 2.158; 8.83 2.158; 9.33 2.157; 9.83 2.156; 10.33 2.156; 10.83 2.155; 11.33 2.155; 11.83 2.154; 12.33 2.154
```

The crystal in r²SCAN+rVV10:

```
       N       E                     dE             d eps       ncg     rms          rms(c)
DAV:   1    -0.860047387337E+03   -0.86005E+03   -0.93475E+00  3030   0.121E+01    0.693E+00
DAV:   2    -0.860029701294E+03    0.17686E-01   -0.44859E-01  3795   0.331E+00    0.479E+00
DAV:   3    -0.860033968537E+03   -0.42672E-02   -0.14866E-01  4260   0.180E+00    0.140E+00
DAV:   4    -0.860030908291E+03    0.30602E-02   -0.24314E-02  3885   0.973E-01    0.698E-01
DAV:   5    -0.860031601798E+03   -0.69351E-03   -0.96351E-03  4305   0.387E-01    0.251E-01
DAV:   6    -0.860031182567E+03    0.41923E-03   -0.19191E-03  4005   0.322E-01    0.981E-02
DAV:   7    -0.860031229511E+03   -0.46944E-04   -0.55494E-04  3525   0.628E-02    0.668E-02
DAV:   8    -0.860031236103E+03   -0.65921E-05   -0.27914E-05  1890   0.577E-02
   1 F= -.86003124E+03 E0= -.86003124E+03  d E =-.183677E-50

 k-point     3 :       0.0000    0.5000    0.0000
  band No.  band energies     occupation 
    233       0.5351      2.00000
    234       0.5813      2.00000
    235       0.6909      2.00000
    236       3.8034      0.00000
    237       3.8485      0.00000
    238       4.0392      0.00000

 k-point     1 :       0.0000    0.0000    0.0000
  band No.  band energies     occupation 
    233       0.5489      2.00000
    234       0.6279      2.00000
    235       0.6371      2.00000
    236       3.3903      0.00000
    237       3.8399      0.00000
    238       4.1003      0.00000
```

The thin slab in HSE06, with its cycles, its levels at the two edges and its planar average:

```
       N       E                     dE             d eps       ncg     rms          rms(c)
DAV:   1    -0.146914792170E+03   -0.14691E+03   -0.79114E+00   990   0.114E+01    0.242E+01
DAV:   2    -0.147078804682E+03   -0.16401E+00   -0.87575E-01   930   0.255E+00    0.215E+01
DAV:   3    -0.147007036829E+03    0.71768E-01   -0.45344E-01  1050   0.429E+00    0.352E+00
DAV:   4    -0.147014736230E+03   -0.76994E-02   -0.65070E-02   840   0.702E-01    0.175E+00
DAV:   5    -0.146998023648E+03    0.16713E-01   -0.69044E-02   960   0.222E+00    0.728E-01
DAV:   6    -0.147000998044E+03   -0.29744E-02   -0.13791E-02   930   0.693E-01    0.329E-01
DAV:   7    -0.147000848574E+03    0.14947E-03   -0.11731E-03   930   0.123E-01    0.243E-01
DAV:   8    -0.147000835996E+03    0.12578E-04   -0.13902E-03   960   0.203E-01    0.672E-02
DAV:   9    -0.147000936087E+03   -0.10009E-03   -0.17794E-04   930   0.445E-02    0.492E-02
DAV:  10    -0.147001036458E+03   -0.10037E-03   -0.33530E-05   690   0.195E-02    0.336E-02
DAV:  11    -0.147001097554E+03   -0.61096E-04   -0.18569E-05   810   0.275E-02    0.181E-02
DAV:  12    -0.147001118836E+03   -0.21281E-04   -0.41254E-06   540   0.897E-03    0.150E-02
DAV:  13    -0.147001149551E+03   -0.30715E-04   -0.23278E-06   510   0.104E-02    0.190E-02
DAV:  14    -0.147001229583E+03   -0.80032E-04   -0.11324E-05   540   0.230E-02    0.512E-03
DAV:  15    -0.147001276621E+03   -0.47038E-04   -0.81818E-06   630   0.775E-03    0.680E-03
DAV:  16    -0.147001303641E+03   -0.27020E-04   -0.14493E-06   510   0.683E-03    0.850E-03
DAV:  17    -0.147001349323E+03   -0.45683E-04   -0.13488E-06   480   0.561E-03    0.676E-03
DAV:  18    -0.147001396294E+03   -0.46970E-04   -0.19757E-06   510   0.597E-03    0.823E-03
DAV:  19    -0.147001417684E+03   -0.21391E-04   -0.16015E-06   540   0.629E-03    0.269E-03
DAV:  20    -0.147001428198E+03   -0.10514E-04   -0.10972E-06   510   0.462E-03    0.235E-03
DAV:  21    -0.147001431603E+03   -0.34046E-05   -0.65354E-07   480   0.416E-03
   1 F= -.14700143E+03 E0= -.14700143E+03  d E =-.134689E-23

 k-point     1 :       0.0000    0.0000    0.0000
  band No.  band energies     occupation 
    233      -4.5980      2.00000
    234      -4.5242      2.00000
    235      -4.4232      2.00000
    236      -0.8807      0.00000
    237      -0.5436      0.00000
    238      -0.2815      0.00000

−12.17 3.260; −11.67 3.260; −11.17 3.260; −10.67 3.259; −10.17 3.259; −9.67 3.259; −9.17 3.259; −8.67 3.259; −8.17 3.259; −7.67 3.258; −7.17 3.257; −6.67 3.254; −6.17 3.237; −5.67 3.151; −5.17 2.705; −4.67 0.770; −4.17 −1.502; −3.67 −5.333; −3.17 −8.904; −2.67 −5.492; −2.17 −1.557; −1.67 −0.591; −1.17 −3.405; −0.67 −6.899; −0.17 −7.848; 0.33 −7.025; 0.83 −3.580; 1.33 −1.565; 1.83 −2.631; 2.33 −5.528; 2.83 −10.074; 3.33 −7.641; 3.83 −3.155; 4.33 −1.155; 4.83 1.080; 5.33 1.946; 5.83 2.109; 6.33 2.140; 6.83 2.146; 7.33 2.147; 7.83 2.147; 8.33 2.147; 8.83 2.147; 9.33 2.147; 9.83 2.147; 10.33 2.147; 10.83 2.147; 11.33 2.147; 11.83 2.147; 12.33 2.147
```

The crystal in HSE06:

```
       N       E                     dE             d eps       ncg     rms          rms(c)
DAV:   1    -0.147519797168E+03   -0.14752E+03   -0.76563E+00  3930   0.115E+01    0.240E+01
DAV:   2    -0.147684926238E+03   -0.16513E+00   -0.87676E-01  3600   0.257E+00    0.213E+01
DAV:   3    -0.147620895089E+03    0.64031E-01   -0.48624E-01  4200   0.460E+00    0.323E+00
DAV:   4    -0.147625332785E+03   -0.44377E-02   -0.68171E-02  3450   0.824E-01    0.184E+00
DAV:   5    -0.147608334316E+03    0.16998E-01   -0.74185E-02  3870   0.230E+00    0.786E-01
DAV:   6    -0.147611372434E+03   -0.30381E-02   -0.14625E-02  3600   0.766E-01    0.335E-01
DAV:   7    -0.147611072090E+03    0.30034E-03   -0.12516E-03  3810   0.141E-01    0.250E-01
DAV:   8    -0.147610911016E+03    0.16107E-03   -0.14338E-03  4260   0.228E-01    0.635E-02
DAV:   9    -0.147610946178E+03   -0.35162E-04   -0.19855E-04  3690   0.435E-02    0.497E-02
DAV:  10    -0.147610941647E+03    0.45312E-05   -0.19328E-05  2760   0.219E-02    0.350E-02
DAV:  11    -0.147610936146E+03    0.55009E-05   -0.20304E-05  3210   0.285E-02    0.188E-02
DAV:  12    -0.147610935636E+03    0.50973E-06   -0.33942E-06  1710   0.106E-02
   1 F= -.14761094E+03 E0= -.14761094E+03  d E =-.332178E-15

 k-point     3 :       0.0000    0.5000    0.0000
  band No.  band energies     occupation 
    233       0.0441      2.00000
    234       0.1115      2.00000
    235       0.2426      2.00000
    236       4.1900      0.00000
    237       4.2412      0.00000
    238       4.4717      0.00000

 k-point     1 :       0.0000    0.0000    0.0000
  band No.  band energies     occupation 
    233       0.0061      2.00000
    234       0.0885      2.00000
    235       0.1773      2.00000
    236       3.7673      0.00000
    237       4.2289      0.00000
    238       4.4991      0.00000
```

| eV | r²SCAN+rVV10 | HSE06 |
| --- | --- | --- |
| Slab (1×1×1): vacuum level | 2.696 | 2.703 |
| Slab: highest filled level | −3.924 | −4.423 |
| Slab: their difference | 6.620 | 7.126 |
| Crystal (2×2×1): highest filled level | 0.691 | 0.243 |
| Crystal: lowest empty level | 3.390 | 3.767 |
| Crystal: gap on that mesh | 2.699 | 3.524 |

HSE06 changes the ionisation energy by 7.126 − 6.620 = +0.506 eV, and the gap by +0.825 eV, to 3.54. The electron affinity therefore changes by −0.319 eV. These changes are applied to every face, which assumes that the thin slab's levels respond as the crystal's do. As a test, the thin slab's own gap goes from 2.700 to 3.542 eV, a change that differs from the crystal's by 0.017 eV. That is taken as the error of the shift, though it tests the gap and not the valence top alone.

### The alignment

| Face | Ionisation energy, r²SCAN+rVV10 (eV) | Electron affinity (eV) | Ionisation energy, shifted by HSE06 (eV) | Electron affinity (eV) |
| --- | --- | --- | --- | --- |
| (001) | 7.01 | 4.29 | 7.52 | 3.97 |

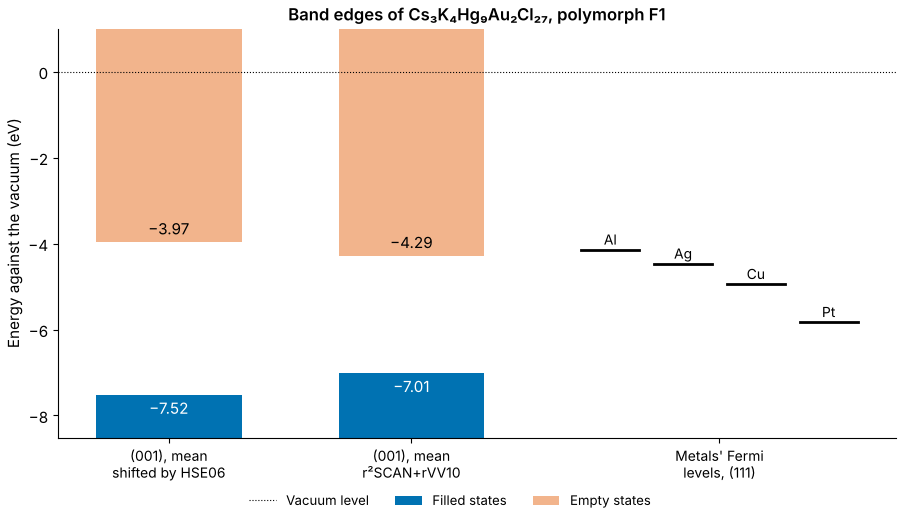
The band edges against the vacuum, face by face, beside the Fermi levels of metals as calculated in r²SCAN+rVV10. A mean is that of a slab's two unlike sides.

In r²SCAN+rVV10 the (001) slab has a filled level 0.15 eV above the valence top, with 96% of it on the outer 27% of the atoms.

By the Schottky–Mott rule a metal of work function Φ has a barrier of Φ less the affinity for electrons, and of the ionisation energy less Φ for holes. A negative barrier means that carriers spill in. Real interfaces have states of their own, which draw the barriers toward a common value. The metals' work functions come from (111) slabs, calculated in r²SCAN+rVV10 by the same method. For each, the Fermi level and the planar average were:

```
Al, 9 layers, 20×20×1 mesh

 E-fermi :   4.0038     XC(G=0):  -7.6679     alpha+bet : -9.9940

−14.64 8.146; −13.14 8.146; −11.64 8.032; −10.14 3.371; −8.64 −3.695; −7.14 −11.490; −5.64 3.044; −4.14 −6.661; −2.64 −9.401; −1.14 3.188; 0.36 −9.142; 1.86 −6.858; 3.36 3.047; 4.86 −11.383; 6.36 −4.547; 7.86 2.814; 9.36 −13.411; 10.86 7.278; 12.36 8.130; 13.86 8.147; 15.36 8.145
```

So Al has 8.146 − (4.004) = 4.14 eV.

```
Ag, 9 layers, 20×20×1 mesh

 E-fermi :   3.0705     XC(G=0):  -8.9833     alpha+bet : -6.3007

−15.12 7.538; −13.62 7.537; −12.12 7.489; −10.62 5.384; −9.12 −10.134; −7.62 −4.396; −6.12 2.654; −4.62 −13.264; −3.12 0.235; −1.62 −0.237; −0.12 −13.071; 1.38 2.918; 2.88 −5.026; 4.38 −9.917; 5.88 3.656; 7.38 −9.875; 8.88 −4.741; 10.38 3.585; 11.88 7.450; 13.38 7.536; 14.88 7.538
```

So Ag has 7.538 − (3.070) = 4.47 eV.

```
Cu, 10 layers, 22×22×1 mesh

 E-fermi :   1.7365     XC(G=0):  -9.4817     alpha+bet : -7.3724

−14.81 6.679; −13.31 6.674; −11.81 6.627; −10.31 4.255; −8.81 −5.879; −7.31 −8.695; −5.81 −1.137; −4.31 0.255; −2.81 −7.567; −1.31 −7.301; 0.19 0.661; 1.69 −1.623; 3.19 −9.003; 4.69 −5.147; 6.19 1.355; 7.69 −3.765; 9.19 −9.046; 10.69 5.743; 12.19 6.656; 13.69 6.675; 15.19 6.680
```

So Cu has 6.679 − (1.736) = 4.94 eV.

```
Pt, 9 layers, 20×20×1 mesh

 E-fermi :   4.3449     XC(G=0): -10.1580     alpha+bet : -9.2344

−14.69 10.172; −13.19 10.170; −11.69 10.127; −10.19 6.765; −8.69 −10.223; −7.19 −10.721; −5.69 3.965; −4.19 −12.144; −2.69 −10.215; −1.19 3.995; 0.31 −12.902; 1.81 −9.117; 3.31 3.831; 4.81 −13.684; 6.31 −8.427; 7.81 4.113; 9.31 −14.334; 10.81 9.616; 12.31 10.164; 13.81 10.171; 15.31 10.172
```

So Pt has 10.172 − (4.345) = 5.83 eV.

The barriers are those on (001), as the mean of its two sides, in the HSE06-shifted levels, whose ionisation energy is 7.52 eV and affinity 3.97 eV.

| Metal | Φ on (111) (eV) | Barrier for electrons (eV) | Barrier for holes (eV) |
| --- | --- | --- | --- |
| Al | 4.14 | 0.17 | 3.37 |
| Ag | 4.47 | 0.50 | 3.05 |
| Cu | 4.94 | 0.97 | 2.57 |
| Pt | 5.83 | 1.86 | 1.69 |

### Other orderings of this polymorph

#### F1-2

It stands for 38% of the weight at 300 K. For its crystal VASP printed:

```
 average (electrostatic) potential at core
       1-150.7658       2-150.9620       3-151.4628       4-151.4439       5-151.4496
       6-151.5391       7-151.4681       8-151.5656       9-151.5371      10-151.5873
      11-151.6515      12-150.8414      13-151.4621      14-151.5857      15-151.5376
      16-151.4832      17-151.4955      18-151.4495      19-150.7825      20-151.4328
      21-150.8402      22-151.3554      23-151.4801      24-151.4696      25-151.6745
      26-151.4067      27-151.6210      28 -83.5386      29 -83.4445      30 -83.4958
      31 -83.5446      32 -75.0203      33 -75.1232      34 -75.1611      35 -97.0543
      36 -97.0389      37 -98.8165      38 -98.7736      39 -98.6837      40 -98.6802
      41 -98.7777      42 -98.8383      43 -98.7646      44 -98.8167      45 -98.7802

 k-point     9 :       0.3333    0.3333    0.5000
  band No.  band energies     occupation 
    233       0.5229      2.00000
    234       0.6170      2.00000
    235       0.6673      2.00000
    236       3.8806      0.00000
    237       3.9825      0.00000
    238       4.0959      0.00000

 k-point     1 :       0.0000    0.0000    0.0000
  band No.  band energies     occupation 
    233       0.5479      2.00000
    234       0.6222      2.00000
    235       0.6361      2.00000
    236       3.3826      0.00000
    237       3.8337      0.00000
    238       4.1039      0.00000
```

With the k-points of its band structure as well, its valence top is 0.667 eV, and its gap is 2.715 eV.

##### The (010) face of F1-2

The slab has 45 atoms in 1 repeat of the crystal, and as cut is 9.0 Å thick. No thicker one was run in DFT.

This is VASP's electrostatic energy of an electron, averaged over planes, on the slab's own zero. Each pair is a height above the slab's middle in Å and the energy in eV.

```
−12.21 3.180; −11.71 3.180; −11.21 3.179; −10.71 3.179; −10.21 3.179; −9.71 3.179; −9.21 3.179; −8.71 3.179; −8.21 3.179; −7.71 3.179; −7.21 3.179; −6.71 3.177; −6.21 3.170; −5.71 3.130; −5.21 2.917; −4.71 1.815; −4.21 −0.256; −3.71 −1.982; −3.21 −7.083; −2.71 −8.802; −2.21 −4.073; −1.71 −1.524; −1.21 −1.352; −0.71 −4.526; −0.21 −7.095; 0.29 −7.989; 0.79 −6.429; 1.29 −2.373; 1.79 −1.504; 2.29 −3.334; 2.79 −7.479; 3.29 −9.792; 3.79 −5.673; 4.29 −2.494; 4.79 0.310; 5.29 1.790; 5.79 2.089; 6.29 2.145; 6.79 2.156; 7.29 2.158; 7.79 2.158; 8.29 2.158; 8.79 2.158; 9.29 2.158; 9.79 2.158; 10.29 2.158; 10.79 2.158; 11.29 2.158; 11.79 2.158; 12.29 2.158
```

The vacuum level, read 1.5 Å from the cell's edge, is 3.180 eV below the slab and 2.158 above it. It changes by 0.000 eV over the next 0.7 Å inward.

VASP printed the potential at each atom's core, and the levels at the k-points of the slab's highest filled one and its lowest empty one:

```
 average (electrostatic) potential at core
       1-155.7997       2-156.0050       3-154.9487       4-155.6778       5-155.0793
       6-155.8437       7-156.0868       8-155.8560       9-156.0536      10-156.0087
      11-156.2181      12-156.3050      13-156.1069      14-156.0168      15-156.3252
      16-156.5797      17-156.2558      18-156.6305      19-156.4054      20-156.6619
      21-156.4738      22-156.1309      23-155.5822      24-156.5943      25-155.6841
      26-156.4127      27-156.6259      28 -88.4177      29 -88.4799      30 -88.7039
      31 -89.1793      32 -79.9215      33 -80.0129      34 -80.4853      35-101.7464
      36-101.8919      37-103.4255      38-103.3070      39-103.1390      40-103.3455
      41-103.4076      42-103.6617      43-103.7795      44-103.7184      45-103.8468

 k-point     1 :       0.0000    0.0000    0.0000
  band No.  band energies     occupation 
    233      -4.1027      2.00000
    234      -4.0397      2.00000
    235      -3.9825      2.00000
    236      -1.2293      0.00000
    237      -0.9309      0.00000
    238      -0.6831      0.00000
```

The potential at each atom's core, in eV, is compared with that at the same site of the crystal. The atoms marked as inner give the shift between the two zeros, and the others show how far the face's influence reaches.

| Atom | Height (Å) | In the slab | In the crystal | Shift | Inner |
| --- | --- | --- | --- | --- | --- |
| Cl 1 | −4.33 | −155.800 | −151.651 | −4.148 |  |
| Cl 2 | −4.02 | −156.005 | −151.462 | −4.543 |  |
| Hg 37 | −3.22 | −103.425 | −98.780 | −4.645 |  |
| Cl 4 | −3.22 | −155.678 | −151.355 | −4.322 |  |
| Cl 3 | −3.11 | −154.949 | −150.782 | −4.166 |  |
| Cs 32 | −3.00 | −79.921 | −75.161 | −4.760 |  |
| Hg 38 | −3.00 | −103.307 | −98.838 | −4.469 |  |
| Cl 7 | −2.87 | −156.087 | −151.450 | −4.637 |  |
| Hg 39 | −2.81 | −103.139 | −98.684 | −4.455 |  |
| Cl 6 | −2.77 | −155.844 | −151.433 | −4.411 |  |
| Cl 5 | −2.70 | −155.079 | −150.766 | −4.313 |  |
| Cl 8 | −2.44 | −155.856 | −151.621 | −4.235 |  |
| Cs 33 | −2.23 | −80.013 | −75.020 | −4.993 |  |
| Cl 9 | −1.81 | −156.054 | −151.537 | −4.516 | yes |
| Au 35 | −1.14 | −101.746 | −97.054 | −4.692 | yes |
| Cl 10 | −0.77 | −156.009 | −151.450 | −4.559 | yes |
| K 28 | −0.48 | −88.418 | −83.496 | −4.922 | yes |
| Hg 40 | −0.43 | −103.346 | −98.774 | −4.572 | yes |
| Cl 11 | −0.39 | −156.218 | −151.586 | −4.632 | yes |
| Cl 12 | −0.29 | −156.305 | −151.470 | −4.835 | yes |
| Cl 13 | 0.13 | −156.107 | −151.468 | −4.639 | yes |
| Hg 41 | 0.13 | −103.408 | −98.778 | −4.630 | yes |
| Cl 14 | 0.15 | −156.017 | −150.962 | −5.055 | yes |
| Cl 15 | 0.25 | −156.325 | −151.480 | −4.845 | yes |
| Cl 16 | 0.57 | −156.580 | −151.539 | −5.041 | yes |
| Hg 42 | 0.70 | −103.662 | −98.817 | −4.845 | yes |
| K 29 | 0.71 | −88.480 | −83.539 | −4.941 | yes |
| Cl 17 | 0.73 | −156.256 | −151.483 | −4.773 | yes |
| Cl 18 | 0.90 | −156.631 | −151.674 | −4.956 | yes |
| Au 36 | 1.40 | −101.892 | −97.039 | −4.853 | yes |
| Cl 19 | 2.09 | −156.405 | −151.587 | −4.818 |  |
| K 30 | 2.29 | −88.704 | −83.545 | −5.159 |  |
| Cl 20 | 2.80 | −156.662 | −151.538 | −5.124 |  |
| Hg 43 | 2.93 | −103.779 | −98.680 | −5.099 |  |
| Cl 22 | 3.06 | −156.131 | −151.463 | −4.668 |  |
| Hg 44 | 3.07 | −103.718 | −98.817 | −4.902 |  |
| Cl 21 | 3.15 | −156.474 | −151.444 | −5.030 |  |
| Cl 23 | 3.16 | −155.582 | −150.841 | −4.741 |  |
| Cs 34 | 3.21 | −80.485 | −75.123 | −5.362 |  |
| Hg 45 | 3.41 | −103.847 | −98.765 | −5.082 |  |
| Cl 25 | 3.45 | −155.684 | −150.840 | −4.844 |  |
| Cl 24 | 3.53 | −156.594 | −151.495 | −5.099 |  |
| K 31 | 3.96 | −89.179 | −83.445 | −5.735 |  |
| Cl 26 | 4.17 | −156.413 | −151.407 | −5.006 |  |
| Cl 27 | 4.48 | −156.626 | −151.566 | −5.060 |  |

The 17 inner atoms' mean shift is −4.783 eV, with a scatter of 0.130 about a slope that, if it went on, would drop 0.60 eV from the middle to a side.

No band edges are taken from this face, since its two sides differ, and its middle holds a field of about 0.1 V/Å, in a slab 9 Å thick. Its own highest filled level lies 7.16 and 6.14 eV under the vacuum below and above.

#### F1-4

It stands for 10% of the weight at 300 K. For its crystal VASP printed:

```
 average (electrostatic) potential at core
       1-150.8237       2-150.9576       3-151.5244       4-151.4841       5-151.4664
       6-151.4904       7-151.5206       8-151.6674       9-151.4700      10-151.5777
      11-151.6307      12-150.8573      13-151.4449      14-151.5026      15-151.6657
      16-151.4814      17-151.5268      18-151.4254      19-150.7814      20-151.4856
      21-150.8847      22-151.4420      23-151.5262      24-151.5274      25-151.6599
      26-151.5098      27-151.6474      28 -83.5392      29 -83.5686      30 -83.4947
      31 -83.5407      32 -75.1406      33 -75.1820      34 -75.2009      35 -97.0582
      36 -97.1151      37 -98.8610      38 -98.8214      39 -98.7678      40 -98.7524
      41 -98.7477      42 -98.7835      43 -98.8203      44 -98.8284      45 -98.7709

 k-point     9 :       0.3333    0.3333    0.5000
  band No.  band energies     occupation 
    233       0.5162      2.00000
    234       0.5934      2.00000
    235       0.6576      2.00000
    236       3.8865      0.00000
    237       3.9399      0.00000
    238       4.0772      0.00000

 k-point     1 :       0.0000    0.0000    0.0000
  band No.  band energies     occupation 
    233       0.5200      2.00000
    234       0.5842      2.00000
    235       0.6296      2.00000
    236       3.3678      0.00000
    237       3.8071      0.00000
    238       4.0958      0.00000
```

With the k-points of its band structure as well, its valence top is 0.658 eV, and its gap is 2.710 eV.

##### The (−1 1 2) face of F1-4

The slab has 90 atoms in 2 repeats of the crystal, and as cut is 10.9 Å thick. No thicker one was run in DFT.

This is VASP's electrostatic energy of an electron, averaged over planes, on the slab's own zero. Each pair is a height above the slab's middle in Å and the energy in eV.

```
−13.14 2.825; −12.64 2.825; −12.14 2.825; −11.64 2.825; −11.14 2.825; −10.64 2.825; −10.14 2.825; −9.64 2.825; −9.14 2.826; −8.64 2.826; −8.14 2.825; −7.64 2.824; −7.14 2.814; −6.64 2.764; −6.14 2.494; −5.64 1.208; −5.14 −0.806; −4.64 −4.517; −4.14 −4.420; −3.64 −2.021; −3.14 −2.190; −2.64 −8.217; −2.14 −8.168; −1.64 −1.326; −1.14 −0.784; −0.64 −5.794; −0.14 −7.831; 0.36 −8.004; 0.86 −5.041; 1.36 −0.434; 1.86 −2.019; 2.36 −9.100; 2.86 −7.247; 3.36 −1.761; 3.86 −1.390; 4.36 −3.566; 4.86 −3.211; 5.36 0.440; 5.86 2.065; 6.36 2.591; 6.86 2.689; 7.36 2.707; 7.86 2.710; 8.36 2.711; 8.86 2.710; 9.36 2.710; 9.86 2.710; 10.36 2.709; 10.86 2.709; 11.36 2.709; 11.86 2.709; 12.36 2.709; 12.86 2.708; 13.36 2.708
```

The vacuum level, read 1.5 Å from the cell's edge, is 2.825 eV below the slab and 2.709 above it. It changes by 0.000 eV over the next 0.7 Å inward.

VASP printed the potential at each atom's core, and the levels at the k-points of the slab's highest filled one and its lowest empty one:

```
 average (electrostatic) potential at core
       1-156.1565       2-156.1327       3-156.3948       4-156.3838       5-156.2024
       6-156.2553       7-156.2549       8-156.5008       9-156.3438      10-156.5264
      11-156.0569      12-155.6971      13-155.5145      14-155.9165      15-156.0018
      16-155.7760      17-156.5873      18-156.4816      19-155.8020      20-156.4690
      21-156.3434      22-156.2183      23-156.2085      24-156.3601      25-156.2701
      26-156.2228      27-156.3642      28-156.5550      29-156.4916      30-156.3864
      31-156.1597      32-156.2055      33-156.1718      34-156.3996      35-156.3814
      36-156.2390      37-156.4351      38-156.4476      39-155.9129      40-155.5321
      41-155.7758      42-155.9432      43-155.5905      44-156.0944      45-156.1320
      46-155.4480      47-156.5385      48-156.2408      49-156.3463      50-156.1281
      51-156.1902      52-156.5048      53-156.2821      54-156.2426      55 -88.6282
      56 -88.4952      57 -88.4219      58 -88.7401      59 -88.6783      60 -88.4721
      61 -88.6276      62 -88.8455      63 -80.3358      64 -80.2765      65 -80.3364
      66 -80.2600      67 -80.2628      68 -80.3440      69-101.4856      70-101.7109
      71-101.4463      72-101.6186      73-103.7186      74-103.6716      75-103.6823
      76-103.5045      77-103.6782      78-103.5710      79-103.5536      80-103.7339
      81-103.6050      82-103.5377      83-103.6867      84-103.5390      85-103.4293
      86-103.5554      87-103.6880      88-103.4447      89-103.5297      90-103.7593

 k-point     1 :       0.0000    0.0000    0.0000
  band No.  band energies     occupation 
    468      -4.0844      2.00000
    469      -4.0427      2.00000
    470      -4.0166      2.00000
    471      -1.2279      0.00000
    472      -0.8282      0.00000
    473      -0.8171      0.00000
```

The potential at each atom's core, in eV, is compared with that at the same site of the crystal. The atoms marked as inner give the shift between the two zeros, and the others show how far the face's influence reaches.

| Atom | Height (Å) | In the slab | In the crystal | Shift | Inner |
| --- | --- | --- | --- | --- | --- |
| Cl 2 | −5.39 | −156.133 | −151.470 | −4.663 |  |
| Cl 1 | −5.31 | −156.156 | −151.503 | −4.654 |  |
| Cl 4 | −4.71 | −156.384 | −151.527 | −4.857 |  |
| Cl 6 | −4.59 | −156.255 | −151.521 | −4.735 |  |
| Cl 5 | −4.54 | −156.202 | −151.445 | −4.758 |  |
| Cl 3 | −4.54 | −156.395 | −151.666 | −4.729 |  |
| Cl 7 | −4.52 | −156.255 | −151.425 | −4.829 |  |
| Hg 73 | −4.32 | −103.719 | −98.748 | −4.971 |  |
| Hg 74 | −4.32 | −103.672 | −98.752 | −4.919 |  |
| Cl 9 | −4.30 | −156.344 | −151.466 | −4.877 |  |
| Hg 76 | −4.22 | −103.504 | −98.771 | −4.734 |  |
| Hg 75 | −4.19 | −103.682 | −98.784 | −4.899 |  |
| Hg 77 | −4.18 | −103.678 | −98.821 | −4.857 |  |
| Cl 8 | −3.93 | −156.501 | −151.481 | −5.019 |  |
| Cl 10 | −3.54 | −156.526 | −151.631 | −4.896 |  |
| Cs 64 | −2.54 | −80.276 | −75.201 | −5.076 |  |
| Cs 65 | −2.53 | −80.336 | −75.141 | −5.196 |  |
| K 55 | −2.52 | −88.628 | −83.541 | −5.088 |  |
| Cs 63 | −2.50 | −80.336 | −75.182 | −5.154 |  |
| Cl 14 | −2.46 | −155.917 | −150.958 | −4.959 |  |
| Cl 18 | −2.45 | −156.482 | −151.524 | −4.957 |  |
| K 58 | −2.45 | −88.740 | −83.539 | −5.201 |  |
| Cl 11 | −2.45 | −156.057 | −151.486 | −4.571 |  |
| Cl 12 | −2.41 | −155.697 | −150.885 | −4.812 |  |
| Cl 13 | −2.41 | −155.514 | −150.857 | −4.657 |  |
| K 56 | −2.40 | −88.495 | −83.569 | −4.927 |  |
| Cl 15 | −2.36 | −156.002 | −151.490 | −4.511 |  |
| Cl 16 | −2.35 | −155.776 | −150.824 | −4.952 |  |
| Au 69 | −2.34 | −101.486 | −97.058 | −4.427 |  |
| K 57 | −2.31 | −88.422 | −83.495 | −4.927 |  |
| Au 70 | −2.26 | −101.711 | −97.115 | −4.596 |  |
| Cl 19 | −2.21 | −155.802 | −150.781 | −5.021 |  |
| Cl 17 | −2.13 | −156.587 | −151.527 | −5.060 |  |
| Cl 20 | −0.72 | −156.469 | −151.667 | −4.802 | yes |
| Cl 21 | −0.55 | −156.343 | −151.503 | −4.841 | yes |
| Hg 78 | −0.55 | −103.571 | −98.828 | −4.743 | yes |
| Hg 79 | −0.52 | −103.554 | −98.820 | −4.733 | yes |
| Cl 22 | −0.49 | −156.218 | −151.484 | −4.734 | yes |
| Cl 23 | −0.47 | −156.208 | −151.526 | −4.682 | yes |
| Cl 24 | −0.41 | −156.360 | −151.442 | −4.918 | yes |
| Cl 25 | −0.38 | −156.270 | −151.510 | −4.760 | yes |
| Cl 26 | −0.36 | −156.223 | −151.470 | −4.753 | yes |
| Hg 80 | −0.28 | −103.734 | −98.768 | −4.966 | yes |
| Cl 27 | −0.26 | −156.364 | −151.660 | −4.704 | yes |
| Hg 81 | −0.11 | −103.605 | −98.861 | −4.744 | yes |
| Cl 28 | −0.02 | −156.555 | −151.647 | −4.908 | yes |
| Hg 82 | 0.06 | −103.538 | −98.748 | −4.790 | yes |
| Cl 29 | 0.24 | −156.492 | −151.666 | −4.826 | yes |
| Hg 83 | 0.34 | −103.687 | −98.752 | −4.934 | yes |
| Hg 84 | 0.36 | −103.539 | −98.784 | −4.755 | yes |
| Cl 30 | 0.49 | −156.386 | −151.527 | −4.860 | yes |
| Cl 31 | 0.51 | −156.160 | −151.445 | −4.715 | yes |
| Cl 32 | 0.51 | −156.206 | −151.521 | −4.685 | yes |
| Cl 33 | 0.52 | −156.172 | −151.425 | −4.746 | yes |
| Cl 34 | 0.55 | −156.400 | −151.578 | −4.822 | yes |
| Hg 85 | 0.63 | −103.429 | −98.771 | −4.658 | yes |
| Cl 35 | 0.69 | −156.381 | −151.481 | −4.900 | yes |
| Cl 36 | 0.72 | −156.239 | −151.466 | −4.773 | yes |
| Hg 86 | 0.74 | −103.555 | −98.821 | −4.734 | yes |
| Cl 37 | 0.87 | −156.435 | −151.631 | −4.804 | yes |
| Cl 39 | 2.33 | −155.913 | −150.885 | −5.028 |  |
| K 59 | 2.43 | −88.678 | −83.541 | −5.138 |  |
| Cl 42 | 2.45 | −155.943 | −151.490 | −4.453 |  |
| Au 72 | 2.45 | −101.619 | −97.115 | −4.504 |  |
| Cl 40 | 2.45 | −155.532 | −150.857 | −4.675 |  |
| Cl 44 | 2.46 | −156.094 | −151.527 | −4.567 |  |
| Au 71 | 2.47 | −101.446 | −97.058 | −4.388 |  |
| Cl 43 | 2.52 | −155.590 | −150.824 | −4.767 |  |
| K 60 | 2.56 | −88.472 | −83.569 | −4.903 |  |
| K 61 | 2.57 | −88.628 | −83.495 | −5.133 |  |
| Cs 66 | 2.57 | −80.260 | −75.182 | −5.078 |  |
| Cl 46 | 2.59 | −155.448 | −150.781 | −4.667 |  |
| Cl 45 | 2.59 | −156.132 | −151.524 | −4.608 |  |
| Cl 41 | 2.60 | −155.776 | −150.958 | −4.818 |  |
| Cs 67 | 2.63 | −80.263 | −75.201 | −5.062 |  |
| Cl 38 | 2.63 | −156.448 | −151.486 | −4.962 |  |
| K 62 | 2.65 | −88.846 | −83.539 | −5.306 |  |
| Cs 68 | 2.73 | −80.344 | −75.141 | −5.203 |  |
| Cl 47 | 3.58 | −156.538 | −151.667 | −4.871 |  |
| Hg 90 | 4.25 | −103.759 | −98.861 | −4.898 |  |
| Hg 87 | 4.25 | −103.688 | −98.828 | −4.860 |  |
| Hg 88 | 4.30 | −103.445 | −98.820 | −4.624 |  |
| Hg 89 | 4.46 | −103.530 | −98.768 | −4.762 |  |
| Cl 49 | 4.47 | −156.346 | −151.526 | −4.820 |  |
| Cl 48 | 4.65 | −156.241 | −151.484 | −4.757 |  |
| Cl 51 | 4.67 | −156.190 | −151.510 | −4.680 |  |
| Cl 52 | 4.73 | −156.505 | −151.660 | −4.845 |  |
| Cl 50 | 4.73 | −156.128 | −151.442 | −4.686 |  |
| Cl 53 | 4.82 | −156.282 | −151.647 | −4.635 |  |
| Cl 54 | 5.38 | −156.243 | −151.578 | −4.665 |  |

The 27 inner atoms' mean shift is −4.789 eV, with a scatter of 0.081 about a slope that, if it went on, would drop 0.02 eV from the middle to a side.

So the crystal's valence top lies at 0.658 + (−4.789) = −4.131 eV on the slab's zero. The ionisation energy is 2.767 − (−4.131) = 6.898 eV, as the mean of 6.96 below and 6.84 above. The electron affinity is that less the gap, 6.898 − 2.710 = 4.188 eV.

At each point of the relaxation the driver returned the mean vacuum level and the held cores' mean potential, in eV.

| Point | Vacuum | Cores | Difference |
| --- | --- | --- | --- |
| 1 | 2.765 | −138.758 | 141.523 |
| 2 | 2.767 | −138.744 | 141.511 |

For both energies the error in eV is 0.081 for the inner cores' scatter, 0.015 for the field inside and 0.012 for the last step of the relaxation, which combine as √(0.081² + 0.015² + 0.012²) = 0.083. The slab's highest filled level lies 0.11 eV above the crystal's valence top. Within the atoms' spheres it is 51% Au d, 44% Cl p and 4% Hg d, with 1% on the 30% of the atoms that lie within 2.5 Å of the outermost. The slab's lowest empty level lies 0.19 eV above the crystal's conduction bottom. Within the atoms' spheres it is 36% Hg s, 31% Cl p and 14% Hg d, with 28% on the 30% of the atoms that lie within 2.5 Å of the outermost.

These are the states per eV and atom near the edges, by slices of height in Å. Energies are in eV from the crystal's valence top.

| Energy | −5.4 to −3.2 | −3.2 to −1.1 | −1.1 to 1.1 | 1.1 to 3.2 | 3.2 to 5.4 |
| --- | --- | --- | --- | --- | --- |
| −2.49 | 0.718 | 0.270 | 0.416 | 0.218 | 0.487 |
| −2.29 | 0.371 | 0.351 | 0.551 | 0.392 | 0.466 |
| −2.09 | 0.354 | 0.427 | 0.508 | 0.464 | 0.388 |
| −1.89 | 0.609 | 0.430 | 0.500 | 0.350 | 0.474 |
| −1.69 | 0.678 | 0.577 | 0.695 | 0.466 | 0.694 |
| −1.49 | 0.577 | 0.889 | 0.806 | 0.981 | 0.738 |
| −1.29 | 0.867 | 1.125 | 0.773 | 1.085 | 0.880 |
| −1.09 | 1.187 | 0.888 | 0.834 | 0.877 | 1.171 |
| −0.89 | 1.050 | 0.868 | 0.863 | 0.863 | 0.979 |
| −0.69 | 0.501 | 0.671 | 0.593 | 0.727 | 0.459 |
| −0.49 | 0.226 | 0.379 | 0.242 | 0.303 | 0.199 |
| −0.29 | 0.201 | 0.645 | 0.207 | 0.393 | 0.252 |
| −0.09 | 0.088 | 0.447 | 0.190 | 0.852 | 0.250 |
| 0.11 | 0.057 | 0.444 | 0.068 | 0.500 | 0.120 |
| 0.31 | 0.004 | 0.035 | 0.003 | 0.017 | 0.004 |
| 0.51 | 0.000 | 0.000 | 0.000 | 0.000 | 0.000 |
| 0.71 | 0.000 | 0.000 | 0.000 | 0.000 | 0.000 |
| 0.91 | 0.000 | 0.000 | 0.000 | 0.000 | 0.000 |
| 1.31 | 0.000 | 0.000 | 0.000 | 0.000 | 0.000 |
| 1.51 | 0.000 | 0.000 | 0.000 | 0.000 | 0.000 |
| 1.71 | 0.000 | 0.000 | 0.000 | 0.000 | 0.000 |
| 1.91 | 0.000 | 0.000 | 0.000 | 0.000 | 0.000 |
| 2.11 | 0.000 | 0.000 | 0.000 | 0.000 | 0.000 |
| 2.31 | 0.000 | 0.000 | 0.000 | 0.000 | 0.000 |
| 2.51 | 0.000 | 0.000 | 0.000 | 0.000 | 0.000 |
| 2.71 | 0.003 | 0.002 | 0.008 | 0.002 | 0.003 |
| 2.91 | 0.019 | 0.012 | 0.047 | 0.014 | 0.021 |
| 3.11 | 0.033 | 0.019 | 0.074 | 0.020 | 0.036 |
| 3.31 | 0.135 | 0.076 | 0.258 | 0.076 | 0.142 |
| 3.51 | 0.218 | 0.088 | 0.305 | 0.095 | 0.221 |
| 3.71 | 0.501 | 0.136 | 0.373 | 0.150 | 0.430 |
| 3.91 | 0.462 | 0.091 | 0.231 | 0.078 | 0.329 |
| 4.11 | 0.105 | 0.040 | 0.195 | 0.047 | 0.134 |
| 4.31 | 0.026 | 0.024 | 0.144 | 0.032 | 0.043 |
| 4.51 | 0.004 | 0.007 | 0.018 | 0.004 | 0.004 |
| 4.71 | 0.016 | 0.093 | 0.014 | 0.022 | 0.009 |
| 4.91 | 0.031 | 0.144 | 0.045 | 0.199 | 0.061 |
| 5.11 | 0.021 | 0.111 | 0.030 | 0.126 | 0.036 |

Over the lowest such faces of the orderings F1-1 and F1-4, which stand for 62% of the weight at 300 K, the ionisation energy averages 7.50 eV with a spread of 0.04, and the affinity 3.95 eV with a spread of 0.04, with the same correction from HSE06 for each. The weighted means are (0.511 × 7.515 + 0.105 × 7.404)/0.616 = 7.496 and (0.511 × 3.970 + 0.105 × 3.869)/0.616 = 3.953 eV.

### Wall times

VASP, r²SCAN+rVV10: the crystal of 45 atoms on a 3×3×2 mesh took 14 minutes on a machine with 60 CPU cores. VASP, HSE06 and r²SCAN+rVV10 together: the crystal of 45 atoms on a 2×2×1 mesh took 32 minutes on a machine with 60 CPU cores. VASP, HSE06 and r²SCAN+rVV10 together: the thin slab of 45 atoms on a 1×1×1 mesh took 23 minutes on half of a machine with 60 CPU cores.

### Result

On (001), the lowest of the faces that give band edges in DFT, the ionisation energy is 7.52 ± 0.14 eV and the electron affinity 3.97 ± 0.14 eV in the HSE06-shifted levels, with a gap of 3.54 eV. These are the means of its two unlike sides. The error in eV is 0.070 for the inner cores' scatter, 0.121 for the field inside, 0.016 for the last step of the relaxation, 0.005 for the mesh and 0.017 for the hybrid's shift, which combine as √(0.070² + 0.121² + 0.016² + 0.005² + 0.017²) = 0.142, and leaves out the functional's own. In r²SCAN+rVV10 they are 7.01 and 4.29 eV, which shows how much the functional matters.

By the Schottky–Mott rule, which ignores the interface's own states, the barrier for electrons from Al is 0.17 eV, and that for holes from Pt is 1.69 eV. Water's redox levels weren't simulated, so nothing is claimed about splitting it.

### Limits

The faces are clean and in vacuum. Water, adsorbates or another termination add dipoles, which would move these levels. Spin–orbit coupling is left out, and would move an edge that lies on a heavy element. (010) gives no band edges, since its two sides differ, and its middle holds a field of about 0.09 V/Å, in a slab 9 Å thick. The (001) slab's highest filled level is 51% Au d, so spin–orbit coupling could move that edge, and the gap and barriers that rest on it.

HSE06's shift comes from a thin slab of (010), a face whose full slab holds an electric field, so it is less sure on the other faces than the ± says.

## Adsorption of small molecules on Cs₃K₄Hg₉Au₂Cl₂₇, polymorph F1

### Set-up

The slabs are cut from F1-1, the ordering of polymorph F1 that stands for the most weight at 300 K, 51%. Its indices are those of the surface energies.

The adsorption energy is E = E_both − E_slab − E_molecule, which is negative where the molecule binds. It bears on how the crystal takes to air, and on its use as a sensor or a catalyst.

The face is (010), on its best cut. It is the upper side of the (010) slab, whose other side differs and isn't searched. It is in a slab of 45 atoms whose surface cell is 9.21 by 15.56 Å at 82.8°, with one molecule in it. The sites are searched in PET-MAD, an open machine-learned potential trained on r²SCAN, with the D3 dispersion correction added. In each try the molecule is turned at random, lowered at a random place until it touches, and relaxed together with 20 of the slab's atoms. Those over 4 Å under the top are held. Water is also started split, as OH and H. A molecule counts as split if its own bonds have changed. After each try the molecule is taken away and the face relaxed again. If that lies over 0.05 eV under the clean face, the molecule has also set off a change of the face, and E_slab is the changed face's energy. A try doesn't count if it gains over 6 eV, if it only swaps an H with the slab, or if the molecule or a piece of it ends over 4.5 Å from the slab.

### The search

PET-MAD returned −127.2785 eV for the clean slab, and the following for the molecules alone.

| Molecule | Energy (eV) | Bonds (Å) |
| --- | --- | --- |
| H₂O | −15.3019 | O–H 0.96, O–H 0.96 |
| CO₂ | −24.7570 | C–O 1.16, C–O 1.16 |
| CO | −16.0395 | O–C 1.13 |
| NH₃ | −20.7768 | N–H 1.01, N–H 1.01, N–H 1.01 |

#### H₂O

The contacts are the shortest distance from each of the molecule's elements to the slab, and name the molecule's atom first. The height is its mean above the face's outermost atom.

| Started | Ended | Energy (eV) | E_slab (eV) | Adsorption energy (eV) | Its bonds (Å) | Closest contacts (Å) | Height (Å) | Face's largest move (Å) | Counts |
| --- | --- | --- | --- | --- | --- | --- | --- | --- | --- |
| whole | whole | −142.9981 | −127.2785 | −0.418 | O–H 0.96, O–H 0.97 | H–Cl 2.33, O–K 2.68 | 1.61 | 0.21 | yes |
| whole | whole | −142.9892 | −127.2785 | −0.409 | O–H 0.96, O–H 0.97 | H–Cl 2.42, O–K 2.71 | 2.04 | 0.13 | yes |
| whole | whole | −142.9790 | −127.2785 | −0.399 | O–H 0.96, O–H 0.96 | H–Cl 2.56, O–Cs 3.06 | 0.27 | 0.26 | yes |
| whole | whole | −142.9783 | −127.2785 | −0.398 | O–H 0.96, O–H 0.96 | H–Cl 2.62, O–Cs 3.07 | 0.34 | 0.20 | yes |
| split | whole | −142.9776 | −127.2785 | −0.397 | O–H 0.96, O–H 0.96 | H–Cl 2.66, O–Cs 3.09 | 0.41 | 0.19 | yes |
| whole | whole | −142.9735 | −127.2785 | −0.393 | O–H 0.96, O–H 0.96 | H–Cl 2.48, O–Cs 3.03 | 0.15 | 0.37 | yes |
| whole | whole | −142.9718 | −127.2785 | −0.391 | O–H 0.96, O–H 0.97 | H–Cl 2.26, O–Hg 2.98 | 0.80 | 0.20 | yes |
| split | whole | −142.9701 | −127.2785 | −0.390 | O–H 0.96, O–H 0.96 | H–Cl 2.55, O–Cs 3.06 | 0.27 | 0.10 | yes |
| whole | whole | −142.9655 | −127.2785 | −0.385 | O–H 0.96, O–H 0.96 | H–Cl 2.45, O–K 2.67 | 2.13 | 0.15 | yes |
| split | whole | −142.9592 | −127.2785 | −0.379 | O–H 0.96, O–H 0.96 | H–Cl 2.54, O–Cs 3.07 | 1.27 | 0.12 | yes |
| split | whole | −142.9591 | −127.2785 | −0.379 | O–H 0.96, O–H 0.97 | H–Cl 2.35, O–K 2.71 | 1.24 | 0.24 | yes |
| split | whole | −142.9531 | −127.2785 | −0.373 | O–H 0.96, O–H 0.97 | H–Cl 2.36, O–Hg 2.70 | 0.92 | 0.14 | yes |
| whole | whole | −142.9412 | −127.2785 | −0.361 | O–H 0.96, O–H 0.96 | H–Cl 2.65, O–K 2.72 | 1.50 | 0.12 | yes |
| whole | whole | −142.9294 | −127.2785 | −0.349 | O–H 0.96, O–H 0.97 | H–Cl 2.33, O–Hg 2.69 | 1.27 | 0.19 | yes |
| whole | whole | −142.9261 | −127.2785 | −0.346 | O–H 0.96, O–H 0.97 | H–Cl 2.35, O–Cs 3.05 | 1.55 | 0.14 | yes |
| split | whole | −142.9114 | −127.2785 | −0.331 | O–H 0.96, O–H 0.96 | O–K 2.68, H–K 3.32 | 2.08 | 0.12 | yes |
| whole | whole | −142.9100 | −127.2785 | −0.330 | O–H 0.96, O–H 0.97 | H–Cl 2.41, O–Hg 2.69 | 1.08 | 0.24 | yes |
| whole | whole | −142.8511 | −127.2785 | −0.271 | O–H 0.96, O–H 0.97 | H–Cl 2.33, O–Hg 2.68 | 0.32 | 0.26 | yes |
| split | whole | −142.8292 | −127.2785 | −0.249 | O–H 0.96, O–H 0.96 | H–Cl 2.60, O–Hg 2.71 | 1.44 | 0.14 | yes |
| whole | whole | −142.8106 | −127.2785 | −0.230 | O–H 0.96, O–H 0.96 | O–Hg 2.69, H–Cl 2.96 | 1.68 | 0.18 | yes |
| whole | whole | −142.8104 | −127.2785 | −0.230 | O–H 0.96, O–H 0.96 | O–Hg 2.78, H–Cl 2.83 | 1.07 | 0.18 | yes |
| split | split | −141.8335 | −127.2785 | 0.747 | O–H 0.96 | H–Cl 1.31, O–Hg 2.03 | −1.57 | 3.36 | yes |
| split | whole | −141.7017 | −127.2785 | 0.879 | O–H 0.97, O–H 1.00 | H–Cl 2.08, O–Cl 2.95 | 0.24 | 0.87 | yes, though still falling |
| split | split | −141.1576 | −127.2785 | 1.423 | O–H 0.96 | H–Cl 1.33, O–Hg 2.01 | −1.31 | 1.23 | yes |
| split | whole | −140.9781 | −127.2785 | 1.602 | O–H 0.97, O–H 1.05 | H–Cl 2.04, O–Cl 2.76 | 0.29 | 1.71 | yes, though still falling |
| split | split | −140.5515 | −127.2785 | 2.029 | O–H 0.96 | H–Cl 1.31, O–Hg 2.03 | −0.35 | 1.50 | yes |
| split | split | −139.0989 | −127.2785 | 3.482 | O–H 0.95 | H–Cl 1.32, O–Hg 2.17 | −0.27 | 1.91 | yes, though still falling |
| split | split | −138.7592 | −127.2785 | 3.821 | H–H 0.74 | O–Cl 1.66, H–Cl 2.97 | 0.39 | 0.54 | yes |

#### CO₂

| Started | Ended | Energy (eV) | E_slab (eV) | Adsorption energy (eV) | Its bonds (Å) | Closest contacts (Å) | Height (Å) | Face's largest move (Å) | Counts |
| --- | --- | --- | --- | --- | --- | --- | --- | --- | --- |
| whole | whole | −152.4862 | −127.2785 | −0.451 | C–O 1.16, C–O 1.16 | O–K 2.82, C–Cl 3.44 | 1.08 | 0.13 | yes |
| whole | whole | −152.4651 | −127.2785 | −0.430 | C–O 1.16, C–O 1.16 | O–K 2.83, C–Cl 3.44 | 1.71 | 0.11 | yes |
| whole | whole | −152.4484 | −127.2785 | −0.413 | C–O 1.16, C–O 1.16 | O–K 2.80, C–Cl 3.42 | 2.38 | 0.12 | yes |
| whole | whole | −152.4250 | −127.2785 | −0.390 | C–O 1.16, C–O 1.16 | O–Cs 3.20, C–Cl 3.46 | 1.27 | 0.12 | yes |
| whole | whole | −152.4218 | −127.2785 | −0.386 | C–O 1.16, C–O 1.16 | C–Cl 3.17, O–Cl 3.35 | 1.37 | 0.18 | yes |
| whole | whole | −152.4191 | −127.2785 | −0.384 | C–O 1.16, C–O 1.16 | O–Cs 3.31, C–Cl 3.38 | 1.39 | 0.19 | yes |
| whole | whole | −152.4096 | −127.2785 | −0.374 | C–O 1.16, C–O 1.16 | O–K 2.80, C–Cl 3.50 | 2.80 | 0.13 | yes |
| whole | whole | −152.4039 | −127.2785 | −0.368 | C–O 1.16, C–O 1.16 | O–K 2.83, C–Cl 3.75 | 2.31 | 0.09 | yes |
| whole | whole | −152.4010 | −127.2785 | −0.366 | C–O 1.16, C–O 1.16 | O–Cs 3.22, C–Cl 3.27 | 1.43 | 0.09 | yes |
| whole | whole | −152.3626 | −127.2785 | −0.327 | C–O 1.16, C–O 1.16 | O–Hg 3.08, C–Cl 3.39 | 2.51 | 0.10 | yes |
| whole | whole | −152.3608 | −127.2785 | −0.325 | C–O 1.16, C–O 1.16 | O–Cs 3.28, C–Cl 3.56 | 1.50 | 0.08 | yes |
| whole | whole | −152.3350 | −127.2785 | −0.299 | C–O 1.16, C–O 1.16 | O–Cs 3.20, C–Cl 3.52 | 2.60 | 0.08 | yes |
| whole | whole | −152.3220 | −127.2785 | −0.287 | C–O 1.16, C–O 1.16 | O–Hg 3.11, C–Hg 3.58 | 2.40 | 0.06 | yes |
| whole | whole | −152.3069 | −127.2785 | −0.271 | C–O 1.16, C–O 1.16 | O–Cs 3.15, C–Cs 4.26 | 2.59 | 0.07 | yes |

#### CO

| Started | Ended | Energy (eV) | E_slab (eV) | Adsorption energy (eV) | Its bonds (Å) | Closest contacts (Å) | Height (Å) | Face's largest move (Å) | Counts |
| --- | --- | --- | --- | --- | --- | --- | --- | --- | --- |
| whole | whole | −143.5317 | −127.2785 | −0.214 | O–C 1.12 | C–K 3.20, O–Hg 3.67 | 1.38 | 0.07 | yes |
| whole | whole | −143.5266 | −127.2785 | −0.209 | O–C 1.12 | C–K 3.13, O–Cl 3.94 | 2.46 | 0.11 | yes |
| whole | whole | −143.5241 | −127.2785 | −0.206 | O–C 1.13 | C–K 3.13, O–Cl 3.89 | 2.05 | 0.09 | yes |
| whole | whole | −143.5149 | −127.2785 | −0.197 | O–C 1.13 | C–Cl 3.44, O–Cl 3.63 | 1.42 | 0.17 | yes |
| whole | whole | −143.5132 | −127.2785 | −0.195 | O–C 1.13 | C–Cl 3.39, O–Cl 3.68 | 1.35 | 0.08 | yes |
| whole | whole | −143.4877 | −127.2785 | −0.170 | O–C 1.13 | C–Hg 3.11, O–Cl 3.98 | 2.46 | 0.07 | yes |
| whole | whole | −143.4840 | −127.2785 | −0.166 | O–C 1.13 | C–Hg 3.18, O–Hg 4.26 | 2.67 | 0.09 | yes |
| whole | whole | −143.4675 | −127.2785 | −0.150 | O–C 1.13 | C–Cl 3.52, O–Cl 4.03 | 2.57 | 0.11 | yes |
| whole | whole | −143.4509 | −127.2785 | −0.133 | O–C 1.13 | O–K 3.26, C–Cl 3.43 | 1.73 | 0.06 | yes |
| whole | whole | −143.4352 | −127.2785 | −0.117 | O–C 1.13 | C–Cl 3.37, O–Cl 3.53 | 1.89 | 0.08 | yes |
| whole | whole | −143.4340 | −127.2785 | −0.116 | O–C 1.13 | C–Hg 3.19, O–Cl 3.75 | 1.60 | 0.11 | yes |
| whole | whole | −143.4270 | −127.2785 | −0.109 | O–C 1.13 | O–K 3.06, C–Cl 3.47 | 2.53 | 0.07 | yes |
| whole | whole | −143.4170 | −127.2785 | −0.099 | O–C 1.13 | C–Cl 3.35, O–Cl 3.45 | 1.61 | 0.09 | yes |
| whole | whole | −143.3894 | −127.2785 | −0.071 | O–C 1.13 | O–Cs 3.63, C–Cs 4.38 | 2.35 | 0.06 | yes |

#### NH₃

| Started | Ended | Energy (eV) | E_slab (eV) | Adsorption energy (eV) | Its bonds (Å) | Closest contacts (Å) | Height (Å) | Face's largest move (Å) | Counts |
| --- | --- | --- | --- | --- | --- | --- | --- | --- | --- |
| whole | whole | −148.6837 | −127.2785 | −0.628 | N–H 1.01, N–H 1.02, N–H 1.02 | H–Cl 2.50, N–K 2.83 | 0.41 | 0.17 | yes, though still falling |
| whole | whole | −148.4881 | −127.2785 | −0.433 | N–H 1.01, N–H 1.01, N–H 1.02 | H–Cl 2.47, N–Hg 2.52 | 0.68 | 0.27 | yes |
| whole | whole | −148.4846 | −127.2785 | −0.429 | N–H 1.01, N–H 1.01, N–H 1.01 | N–Hg 2.53, H–Hg 3.00 | 1.65 | 0.21 | yes |
| whole | whole | −148.4781 | −127.2785 | −0.423 | N–H 1.01, N–H 1.01, N–H 1.01 | H–Cl 2.75, N–K 2.80 | 1.58 | 0.14 | yes |
| whole | whole | −148.4386 | −127.2785 | −0.383 | N–H 1.01, N–H 1.01, N–H 1.01 | H–Cl 2.74, N–K 2.84 | 2.32 | 0.10 | yes |
| whole | whole | −148.4206 | −127.2785 | −0.365 | N–H 1.01, N–H 1.01, N–H 1.01 | H–Cl 2.88, N–Cs 3.15 | 0.78 | 0.17 | yes |
| whole | whole | −148.3729 | −127.2785 | −0.318 | N–H 1.01, N–H 1.01, N–H 1.01 | N–Hg 2.56, H–Cl 2.77 | 1.14 | 0.18 | yes |
| whole | whole | −148.3472 | −127.2785 | −0.292 | N–H 1.01, N–H 1.01, N–H 1.01 | H–Cl 3.15, N–Cs 3.18 | 1.93 | 0.07 | yes |
| whole | whole | −148.3428 | −127.2785 | −0.287 | N–H 1.01, N–H 1.01, N–H 1.01 | N–Cs 3.17, H–Cl 3.19 | 1.65 | 0.09 | yes |
| whole | whole | −148.2517 | −127.2785 | −0.196 | N–H 1.01, N–H 1.01, N–H 1.01 | H–Cl 2.97, N–Cl 3.69 | 0.89 | 0.15 | yes |
| whole | whole | −148.2405 | −127.2785 | −0.185 | N–H 1.01, N–H 1.01, N–H 1.01 | H–Cl 2.77, N–Hg 3.15 | 1.35 | 0.22 | yes |
| whole | whole | −148.2162 | −127.2785 | −0.161 | N–H 1.01, N–H 1.01, N–H 1.01 | H–Hg 2.81, N–Hg 3.00 | 1.54 | 0.17 | yes |
| whole | whole | −148.2161 | −127.2785 | −0.161 | N–H 1.01, N–H 1.01, N–H 1.01 | H–Cl 2.81, N–K 3.19 | 1.93 | 0.19 | yes |
| whole | whole | −148.2026 | −127.2785 | −0.147 | N–H 1.01, N–H 1.01, N–H 1.01 | H–Cl 2.86, N–Cl 3.85 | 1.26 | 0.11 | yes |

For the most strongly bound try, NH₃, E = −148.6837 − (−127.2785) − (−20.7768) = −0.628 eV. The whole search took 5 minutes on a machine with 60 CPU cores.

### The check in DFT

These lowest tries are run as they are in r²SCAN+rVV10, with a dipole correction, a 600 eV cutoff and a 2×1×1 mesh. Forces remain, since DFT relaxes nothing here and the held atoms never moved. For the clean slab VASP printed:

```
       N       E                     dE             d eps       ncg     rms          rms(c)
DAV:   1    -0.856748574013E+03   -0.85675E+03   -0.93261E+00  1575   0.131E+01    0.746E+00
DAV:   2    -0.856734359059E+03    0.14215E-01   -0.52598E-01  1860   0.331E+00    0.481E+00
DAV:   3    -0.856736108372E+03   -0.17493E-02   -0.14665E-01  2100   0.161E+00    0.113E+00
DAV:   4    -0.856736480257E+03   -0.37189E-03   -0.32626E-02  1860   0.827E-01    0.699E-01
DAV:   5    -0.856736700843E+03   -0.22059E-03   -0.59236E-03  2145   0.293E-01    0.323E-01
DAV:   6    -0.856736692910E+03    0.79322E-05   -0.91937E-04  1830   0.176E-01    0.149E-01
DAV:   7    -0.856737039291E+03   -0.34638E-03   -0.27199E-04  1260   0.654E-02    0.547E-02
DAV:   8    -0.856737264111E+03   -0.22482E-03   -0.71932E-05   960   0.546E-02    0.264E-02
DAV:   9    -0.856737470803E+03   -0.20669E-03   -0.92668E-05   945   0.412E-02    0.170E-02
DAV:  10    -0.856737636257E+03   -0.16545E-03   -0.43000E-05   885   0.373E-02    0.130E-02
DAV:  11    -0.856737762479E+03   -0.12622E-03   -0.59750E-05   915   0.345E-02    0.116E-02
DAV:  12    -0.856737837907E+03   -0.75428E-04   -0.30503E-05   885   0.320E-02    0.890E-03
DAV:  13    -0.856737911871E+03   -0.73965E-04   -0.30734E-05   855   0.280E-02    0.633E-03
DAV:  14    -0.856737964791E+03   -0.52920E-04   -0.34697E-05   915   0.290E-02    0.554E-03
DAV:  15    -0.856737984573E+03   -0.19782E-04   -0.18134E-05   870   0.240E-02
   1 F= -.85673798E+03 E0= -.85673798E+03  d E =-.150443E-19

  FREE ENERGIE OF THE ION-ELECTRON SYSTEM (eV)
  ---------------------------------------------------
  free  energy   TOTEN  =      -856.73798457 eV

  energy  without entropy=     -856.73798457  energy(sigma->0) =     -856.73798457

 dipolmoment           0.000000      0.000000     -0.785998 electrons x Angstroem
```

With NH₃:

```
       N       E                     dE             d eps       ncg     rms          rms(c)
DAV:   1    -0.877601397129E+03   -0.87760E+03   -0.96455E+00  1545   0.133E+01    0.738E+00
DAV:   2    -0.877586426951E+03    0.14970E-01   -0.56144E-01  1875   0.347E+00    0.481E+00
DAV:   3    -0.877587646875E+03   -0.12199E-02   -0.15816E-01  2115   0.174E+00    0.125E+00
DAV:   4    -0.877587477446E+03    0.16943E-03   -0.36895E-02  1875   0.931E-01    0.743E-01
DAV:   5    -0.877587682706E+03   -0.20526E-03   -0.77490E-03  2130   0.344E-01    0.311E-01
DAV:   6    -0.877587545970E+03    0.13674E-03   -0.12628E-03  1860   0.226E-01    0.138E-01
DAV:   7    -0.877587840743E+03   -0.29477E-03   -0.36355E-04  1365   0.724E-02    0.604E-02
DAV:   8    -0.877588066141E+03   -0.22540E-03   -0.71155E-05   930   0.654E-02    0.256E-02
DAV:   9    -0.877588266512E+03   -0.20037E-03   -0.10303E-04   975   0.436E-02    0.175E-02
DAV:  10    -0.877588428532E+03   -0.16202E-03   -0.41680E-05   870   0.385E-02    0.148E-02
DAV:  11    -0.877588563957E+03   -0.13542E-03   -0.41881E-05   855   0.356E-02    0.979E-03
DAV:  12    -0.877588666057E+03   -0.10210E-03   -0.40563E-05   855   0.350E-02    0.832E-03
DAV:  13    -0.877588750500E+03   -0.84443E-04   -0.41521E-05   855   0.335E-02    0.743E-03
DAV:  14    -0.877588786244E+03   -0.35744E-04   -0.32449E-05   885   0.328E-02
   1 F= -.87758879E+03 E0= -.87758879E+03  d E =-.455877E-14

  FREE ENERGIE OF THE ION-ELECTRON SYSTEM (eV)
  ---------------------------------------------------
  free  energy   TOTEN  =      -877.58878624 eV

  energy  without entropy=     -877.58878624  energy(sigma->0) =     -877.58878624

 dipolmoment           0.000000      0.000000     -0.857679 electrons x Angstroem

 POSITION                                       TOTAL-FORCE (eV/Angst)
 -----------------------------------------------------------------------------------
      7.65390      1.48063     18.60446        -0.018093     -0.023562      0.045551
      6.45799      0.82851     17.71237         0.003210     -0.029002      0.009219
      7.92852      1.05116     17.07026        -0.027982      0.017460      0.004566
      7.23500      1.48185     17.68102         0.019672      0.057883     -0.053603
      9.12746     14.71361      8.50736         0.058221     -0.057873      0.047361
      5.18319      9.97002      8.77371         0.067321     -0.015317      0.021446
      1.49829      0.35897      9.56003         0.036662      0.021014      0.029578
      1.28354      4.32225      9.44970         0.028310     -0.051908     -0.009073
      8.86498     10.89858      9.93694        -0.003283      0.012973      0.021323
      4.35940      6.43654      9.97893         0.014208      0.001871      0.021373
      8.81308      7.25927      9.85594        -0.047955      0.032353     -0.009302
      5.00411      1.72329     10.20399         0.004042      0.025345     -0.108733
      3.04766     12.21221     10.80971        -0.020929      0.022531     -0.004580
      8.19523      1.84541     11.94180        -0.119016      0.108750      0.113958
      6.00101     11.02367     12.25453        -0.197115      0.064480      0.004671
      9.05031     13.76936     12.45180        -0.089381     -0.035694      0.082270
      4.89646     14.86405     12.70015         0.146839     -0.228716      0.219954
      2.04497      6.75977     12.83141        -0.059157      0.077509     -0.004408
      2.46402      3.06117     12.87031         0.054666      0.104108      0.080772
      7.21982      7.62119     13.33297         0.179753      0.020589      0.092520
     10.44813     10.33349     13.41893        -0.021224      0.022611     -0.000058
      5.98436      4.14350     13.55097        -0.008011      0.013984     -0.006444
      4.05792      9.11682     14.82586        -0.017094     -0.015205     -0.005072
      9.23865      4.35712     15.51095         0.012486     -0.019213     -0.006314
      7.43979     14.30728     15.97271         0.018531     -0.006667     -0.009193
      7.49597     10.49525     15.83584        -0.009898     -0.007362      0.002661
      2.51360     15.39929     15.78949        -0.019697     -0.019512     -0.071006
      3.88326      1.82275     16.20504        -0.022837     -0.011156      0.000890
      3.66412      5.60880     16.08538        -0.015259     -0.018848     -0.031753
      1.77762     11.51868     17.03182        -0.052149      0.005353     -0.021090
      7.18295      6.84140     17.35960        -0.029215      0.079727     -0.034537
      2.32038      9.04084     10.49224         0.000886      0.028383     -0.007192
      8.81708      4.92438     12.22969         0.076850     -0.063489     -0.155364
      5.38325      1.12192     13.24195         0.014866     -0.034935      0.034880
      6.25308      3.92458     16.64656        -0.015694     -0.021482      0.022334
      6.15005     13.47123      9.70465         0.004190     -0.017301     -0.043617
      4.53733     12.49568     15.07793        -0.012095     -0.024249      0.007902
     10.17171      7.99592     15.91757        -0.015765      0.012072      0.006754
      5.77597      7.07662     11.62607        -0.043321      0.053669      0.043169
     10.40838     14.54201     14.12703         0.022641     -0.004598      0.010122
      7.09140      8.82663      9.48389         0.004150      0.036863      0.053391
     10.67048     13.53183      9.73988        -0.036402      0.010953     -0.032114
      3.03620      2.87882      9.82300        -0.112951     -0.014189      0.078357
      1.01703      0.69166     12.22724        -0.068050     -0.077979     -0.297435
      8.21755     10.70727     12.83869         0.209814     -0.007942     -0.096818
      3.98348      5.45799     13.27793        -0.000235      0.012302      0.001976
      2.06260      3.18636     15.64328         0.036084      0.015425     -0.035985
      5.79629      8.05124     15.91956         0.041152     -0.001584     -0.002532
      9.14471     12.69968     16.20121         0.028254     -0.050423     -0.010779
 -----------------------------------------------------------------------------------
    total drift:                               -0.001955      0.006404      0.025106
```

For NH₃ alone:

```
  FREE ENERGIE OF THE ION-ELECTRON SYSTEM (eV)
  ---------------------------------------------------
  free  energy   TOTEN  =       -20.19720939 eV

  energy  without entropy=      -20.19720939  energy(sigma->0) =      -20.19720939
```

So E = −877.5888 − (−856.7380) − (−20.1972) = −0.654 eV, against PET-MAD's −0.628. The largest force on the molecule's atoms is 0.08 eV/Å.

With CO₂:

```
       N       E                     dE             d eps       ncg     rms          rms(c)
DAV:   1    -0.882293729897E+03   -0.88229E+03   -0.98875E+00  1605   0.125E+01    0.717E+00
DAV:   2    -0.882271764902E+03    0.21965E-01   -0.59975E-01  2070   0.381E+00    0.482E+00
DAV:   3    -0.882277569983E+03   -0.58051E-02   -0.17487E-01  2205   0.195E+00    0.141E+00
DAV:   4    -0.882275713043E+03    0.18569E-02   -0.37535E-02  2025   0.118E+00    0.606E-01
DAV:   5    -0.882276472924E+03   -0.75988E-03   -0.10620E-02  2265   0.351E-01    0.324E-01
DAV:   6    -0.882276104931E+03    0.36799E-03   -0.19735E-03  2085   0.345E-01    0.144E-01
DAV:   7    -0.882276258304E+03   -0.15337E-03   -0.72633E-04  1485   0.755E-02    0.693E-02
DAV:   8    -0.882276423975E+03   -0.16567E-03   -0.81917E-05  1050   0.939E-02    0.256E-02
DAV:   9    -0.882276545610E+03   -0.12163E-03   -0.11877E-04  1080   0.382E-02    0.199E-02
DAV:  10    -0.882276631873E+03   -0.86263E-04   -0.24042E-05   930   0.388E-02    0.215E-02
DAV:  11    -0.882276716409E+03   -0.84536E-04   -0.20607E-05   870   0.286E-02    0.158E-02
DAV:  12    -0.882276791918E+03   -0.75509E-04   -0.23961E-05   915   0.295E-02    0.175E-02
DAV:  13    -0.882276837721E+03   -0.45802E-04   -0.22188E-05   900   0.295E-02
   1 F= -.88227684E+03 E0= -.88227684E+03  d E =-.650319E-52

  FREE ENERGIE OF THE ION-ELECTRON SYSTEM (eV)
  ---------------------------------------------------
  free  energy   TOTEN  =      -882.27683772 eV

  energy  without entropy=     -882.27683772  energy(sigma->0) =     -882.27683772

 dipolmoment           0.000000      0.000000     -0.846166 electrons x Angstroem

 POSITION                                       TOTAL-FORCE (eV/Angst)
 -----------------------------------------------------------------------------------
      8.91408      2.26297     18.36507         0.057482      0.006538     -0.127609
      0.85033      2.18612     18.49574         0.211512     -0.025002      0.069987
      7.76229      2.35203     18.24267        -0.252475      0.009544      0.002273
      9.12746     14.71361      8.50736         0.057443     -0.055972      0.045974
      5.18319      9.97002      8.77371         0.067374     -0.018565      0.023012
      1.49829      0.35897      9.56003         0.037936      0.025984      0.031346
      1.28354      4.32225      9.44970         0.026217     -0.049651     -0.005006
      8.86498     10.89858      9.93694        -0.009260      0.010413      0.006189
      4.35940      6.43654      9.97893         0.014959     -0.000033      0.023073
      8.81308      7.25927      9.85594        -0.048438      0.026516     -0.004524
      5.00411      1.72329     10.20399         0.000491      0.026557     -0.093494
      3.04766     12.21221     10.80971        -0.020534      0.029761     -0.015005
      8.19523      1.84541     11.94180        -0.127777      0.135592      0.099076
      6.00101     11.02367     12.25453        -0.199974      0.070802      0.047662
      9.05031     13.76936     12.45180        -0.096917     -0.042285      0.071474
      4.89646     14.86405     12.70015         0.157924     -0.227730      0.219302
      2.04497      6.75977     12.83141        -0.102130      0.103252     -0.019147
      2.46402      3.06117     12.87031         0.029373      0.107432      0.104148
      7.21982      7.62119     13.33297         0.169065      0.023845      0.097456
     10.45245     10.33885     13.39231        -0.035708      0.004560      0.039608
      5.98248      4.13842     13.51834        -0.002367     -0.009827      0.011116
      4.01459      9.17685     14.82597         0.017059     -0.026903      0.012960
      9.19978      4.25861     15.57626         0.016788     -0.032521      0.009385
      7.50311     14.33033     16.02595         0.017824     -0.023834      0.006328
      7.48282     10.50437     15.84153         0.000439     -0.017415      0.017110
      0.52488      0.02772     15.78816        -0.009357      0.022112      0.030983
      3.92896      1.78952     16.15999        -0.045884     -0.013713      0.010493
      3.58357      5.58816     16.05575        -0.001708     -0.025092     -0.010932
      1.79885     11.48167     17.02092        -0.056488      0.003964     -0.002555
      7.14119      6.84514     17.29257         0.002483      0.037930      0.008213
      2.32038      9.04084     10.49224         0.000658      0.034735     -0.009321
      8.81708      4.92438     12.22969         0.084202     -0.069138     -0.154389
      5.40439      1.08594     13.25211         0.014216     -0.016582     -0.002064
      6.13428      3.96450     16.59145        -0.006702      0.014213      0.018504
      6.15005     13.47123      9.70465         0.005499     -0.019654     -0.040807
      4.57203     12.56140     15.13233        -0.014669     -0.032017     -0.011587
     10.14760      8.00539     15.90357        -0.011607      0.006613     -0.006398
      5.77597      7.07662     11.62607        -0.047924      0.059228      0.033573
     10.38796     14.57787     14.12699         0.020806     -0.031351     -0.018833
      7.09140      8.82663      9.48389         0.007093      0.049870      0.053544
     10.67048     13.53183      9.73988        -0.035231      0.003893     -0.024876
      3.03620      2.87882      9.82300        -0.105529     -0.025348      0.076437
      1.01703      0.69166     12.22724        -0.073462     -0.093456     -0.297176
      8.21755     10.70727     12.83869         0.191823      0.017366     -0.123262
      3.97790      5.45103     13.26674         0.003245      0.006146     -0.012990
      2.05816      3.11774     15.64239         0.057883      0.028720     -0.062706
      5.79500      8.14672     15.89042         0.013402     -0.000791     -0.054778
      9.18382     12.72286     16.27273         0.020945     -0.008706     -0.071767
 -----------------------------------------------------------------------------------
    total drift:                               -0.002522      0.005314     -0.001101
```

For CO₂ alone:

```
  FREE ENERGIE OF THE ION-ELECTRON SYSTEM (eV)
  ---------------------------------------------------
  free  energy   TOTEN  =       -25.19075556 eV

  energy  without entropy=      -25.19075556  energy(sigma->0) =      -25.19075556
```

So E = −882.2768 − (−856.7380) − (−25.1908) = −0.348 eV, against PET-MAD's −0.451. The largest force on the molecule's atoms is 0.25 eV/Å.

With H₂O:

```
       N       E                     dE             d eps       ncg     rms          rms(c)
DAV:   1    -0.872275514739E+03   -0.87228E+03   -0.96151E+00  1545   0.132E+01    0.737E+00
DAV:   2    -0.872264948617E+03    0.10566E-01   -0.58593E-01  1905   0.353E+00    0.482E+00
DAV:   3    -0.872265736325E+03   -0.78771E-03   -0.16349E-01  2055   0.184E+00    0.128E+00
DAV:   4    -0.872265463863E+03    0.27246E-03   -0.37910E-02  1785   0.950E-01    0.725E-01
DAV:   5    -0.872265753653E+03   -0.28979E-03   -0.90405E-03  2040   0.383E-01    0.298E-01
DAV:   6    -0.872265598396E+03    0.15526E-03   -0.15425E-03  1860   0.258E-01    0.146E-01
DAV:   7    -0.872265853594E+03   -0.25520E-03   -0.47687E-04  1395   0.749E-02    0.648E-02
DAV:   8    -0.872266077438E+03   -0.22384E-03   -0.10340E-04  1095   0.787E-02    0.278E-02
DAV:   9    -0.872266257586E+03   -0.18015E-03   -0.91051E-05   990   0.405E-02    0.180E-02
DAV:  10    -0.872266406759E+03   -0.14917E-03   -0.31885E-05   885   0.377E-02    0.156E-02
DAV:  11    -0.872266527001E+03   -0.12024E-03   -0.33359E-05   840   0.322E-02    0.125E-02
DAV:  12    -0.872266605672E+03   -0.78671E-04   -0.30270E-05   885   0.331E-02    0.114E-02
DAV:  13    -0.872266706154E+03   -0.10048E-03   -0.44242E-05   840   0.308E-02    0.102E-02
DAV:  14    -0.872266746605E+03   -0.40451E-04   -0.29277E-05   900   0.316E-02
   1 F= -.87226675E+03 E0= -.87226675E+03  d E =-.974946E-18

  FREE ENERGIE OF THE ION-ELECTRON SYSTEM (eV)
  ---------------------------------------------------
  free  energy   TOTEN  =      -872.26674660 eV

  energy  without entropy=     -872.26674660  energy(sigma->0) =     -872.26674660

 dipolmoment           0.000000      0.000000     -0.853638 electrons x Angstroem

 POSITION                                       TOTAL-FORCE (eV/Angst)
 -----------------------------------------------------------------------------------
      3.99103      4.68492     18.28539        -0.061360      0.052886     -0.025988
      4.07438      3.80255     19.54298        -0.032450     -0.029764      0.000599
      4.61217      4.23039     18.87478         0.098855      0.006516     -0.017788
      9.12746     14.71361      8.50736         0.057693     -0.056519      0.045894
      5.18319      9.97002      8.77371         0.066582     -0.016402      0.021695
      1.49829      0.35897      9.56003         0.035760      0.024935      0.033291
      1.28354      4.32225      9.44970         0.024992     -0.048898     -0.004378
      8.86498     10.89858      9.93694        -0.006918      0.010646      0.011444
      4.35940      6.43654      9.97893         0.013805      0.000559      0.036740
      8.81308      7.25927      9.85594        -0.038648      0.024846     -0.005227
      5.00411      1.72329     10.20399         0.005555      0.028802     -0.088793
      3.04766     12.21221     10.80971        -0.019965      0.022804     -0.007385
      8.19523      1.84541     11.94180        -0.142863      0.142733      0.103104
      6.00101     11.02367     12.25453        -0.204609      0.066376      0.026703
      9.05031     13.76936     12.45180        -0.082281     -0.038218      0.066811
      4.89646     14.86405     12.70015         0.151759     -0.232984      0.233823
      2.04497      6.75977     12.83141        -0.080915      0.070834      0.019753
      2.46402      3.06117     12.87031         0.040498      0.105318      0.067424
      7.21982      7.62119     13.33297         0.184857      0.020058      0.057868
     10.44615     10.31497     13.39766         0.010310      0.024059      0.023291
      5.95624      4.18218     13.62766         0.008768     -0.035357      0.025924
      4.01756      9.08510     14.83259         0.015696      0.007846      0.007473
      9.13763      4.15261     15.51344         0.010012     -0.011837      0.001272
      7.45994     14.27845     15.96972         0.014976     -0.013675      0.020025
      7.48708     10.44940     15.83046        -0.031981      0.003634      0.025529
      2.47858     15.40772     15.80678        -0.010262      0.010761     -0.015620
      3.87820      1.72999     16.14085        -0.060001     -0.003358      0.010390
      3.47998      5.53220     16.17358         0.030259     -0.047831     -0.043647
      1.76807     11.46100     17.01433        -0.043438      0.008740      0.005859
      7.16096      6.77852     17.28982        -0.014212      0.070391     -0.008485
      2.32038      9.04084     10.49224         0.003711      0.036089     -0.020710
      8.81708      4.92438     12.22969         0.051251     -0.079030     -0.148191
      5.40718      1.09103     13.25323         0.007824      0.006076     -0.003473
      6.17802      3.85467     16.73004        -0.043087      0.011238      0.029245
      6.15005     13.47123      9.70465         0.005423     -0.018380     -0.042237
      4.53446     12.48968     15.09318        -0.014082     -0.017085     -0.014301
     10.13045      7.98646     15.90047        -0.024447     -0.003592      0.015980
      5.77597      7.07662     11.62607        -0.059876      0.038328      0.050231
     10.39745     14.55789     14.13083         0.020934     -0.033520     -0.028522
      7.09140      8.82663      9.48389         0.001205      0.043886      0.055404
     10.67048     13.53183      9.73988        -0.039391      0.007321     -0.025658
      3.03620      2.87882      9.82300        -0.109267     -0.021196      0.076325
      1.01703      0.69166     12.22724        -0.067105     -0.104810     -0.294367
      8.21755     10.70727     12.83869         0.176466     -0.000757     -0.118220
      3.95983      5.45926     13.31125         0.002346      0.002634     -0.008751
      1.96777      2.99130     15.62199         0.094631      0.026741     -0.047056
      5.81540      8.09176     15.90421         0.025974     -0.024071     -0.033451
      9.16298     12.70657     16.25611         0.027019     -0.037771     -0.069851
 -----------------------------------------------------------------------------------
    total drift:                               -0.000274      0.007224      0.016360
```

For H₂O alone:

```
  FREE ENERGIE OF THE ION-ELECTRON SYSTEM (eV)
  ---------------------------------------------------
  free  energy   TOTEN  =       -15.06444121 eV

  energy  without entropy=      -15.06444121  energy(sigma->0) =      -15.06444121
```

So E = −872.2667 − (−856.7380) − (−15.0644) = −0.464 eV, against PET-MAD's −0.418. The largest force on the molecule's atoms is 0.10 eV/Å.

### Result

| Molecule | PET-MAD (eV) | DFT at that geometry, where checked (eV) | Closest contacts (Å) |
| --- | --- | --- | --- |
| NH₃ | −0.63 or lower | −0.65 | H–Cl 2.50, N–K 2.83 |
| CO₂ | −0.45 | −0.35 | O–K 2.82, C–Cl 3.44 |
| H₂O | −0.42 | −0.46 | H–Cl 2.33, O–K 2.68 |
| CO | −0.21 |  | C–K 3.20, O–Hg 3.67 |
| H₂O, split | 0.75 |  | H–Cl 1.31, O–Hg 2.03 |

DFT differs from PET-MAD by −0.03, +0.10 and −0.05 eV. The largest in size, 0.10 eV, is taken as PET-MAD's error bar for the molecules that were checked.

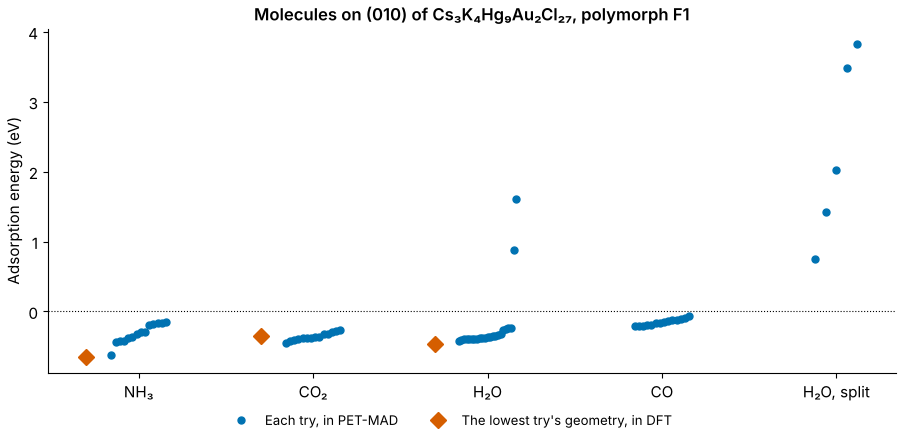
The adsorption energy at the end of each try that counts. Below zero the molecule is bound.

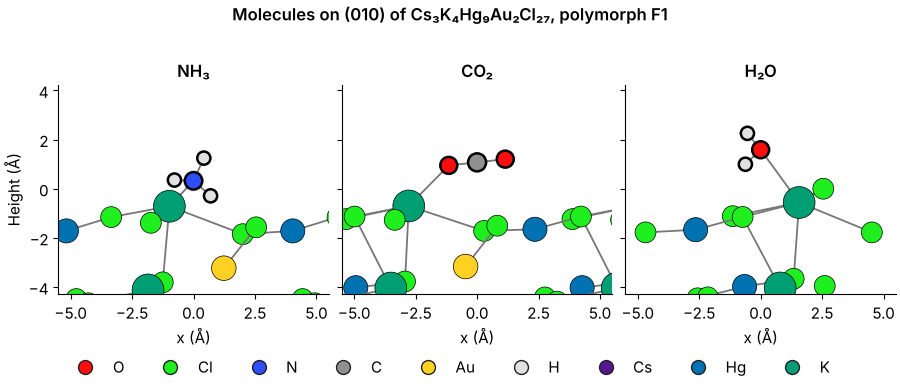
The geometries of the most strongly bound molecules in PET-MAD, seen along y, with a slice of the slab 7.2 Å deep. The molecule's atoms have heavy outlines and are drawn in front, and heights are from the face's outermost atom, which can lie outside the slice.

### Limits

These are static energies at 0 K for one molecule in each cell, with no zero-point energy or entropy. No barrier to splitting was calculated, and a search from random starts can miss the lowest site. Molecules with a spin, such as O₂, were left out, as PET-MAD has none. CO₂ was only started straight, and its lowest try stayed nearly so. Bent and bonded to the face, it might bind far more strongly. The lowest try of NH₃ hadn't finished relaxing, so its energy is an upper bound in PET-MAD. Under H₂O, split, an atom of the face moves 3.4 Å. Spin–orbit coupling is left out, though it is strong in Au and Hg.

## Optical transitions of the defects in polymorph F1 of Cs₃K₄Hg₉Au₂Cl₂₇

Light moves an electron faster than the atoms can follow. So a defect absorbs at its level's distance from a band plus the energy by which its new charge then relaxes, and emits at that distance less the relaxation of its old one. Each of those relaxation energies needs one charge calculated with the atoms where the other charge had left them.

The supercell of 90 atoms, the settings of VASP's r²SCAN+rVV10, the formation energy and the crystal's chemical potentials are those of the native point defects. There the perfect cell's energy was −1700.2165 eV, and HSE06's band edges gave E_v = −1.263 eV and a gap of 3.55 eV.

In such a cell the atoms screen the old charge q′, and only the electrons screen the new one, q. A unit charge's images cost 0.4506 eV with the electronic permittivity (as DFT gave it for the dielectric response, with principal values of 3.05, 3.28 and 3.50) and 0.1569 eV with the static one, so the relaxed atoms hold a charge p = −q′(1 − 0.1569/0.4506). After Gake, Kumagai, Freysoldt and Oba, the correction is then the old charge's own, less 0.4506(q′ + p)², plus 0.4506(q + p)², less (q + p)C + (q − q′)C′. C is the constant by which the sudden change of potential at the far atoms differs from a point charge's, and C′ is the old charge's such constant, from its table. That point charge is put on the atom with the largest share of the orbital, if that is over a quarter, and otherwise on the defect. A transition's error bar has those two constants' scatter and the two states' change with k. Levels in the gap were taken with common defects first. The list needn't be complete, and some of its defects may be rare.

### The Au-on-Hg antisite (0/−1)

Among the native defects, the two relaxed states gave these values.

| State | E_defect − E_perfect (eV) | Far atoms' constant (V) | E_corr (eV) | E_f against the pure elements, at E_F = 0 (eV) |
|---|---|---|---|---|
| Au-on-Hg antisite at 0 | 0.047 | 0.000 | 0.000 | 1.38 |
| Au-on-Hg antisite at −1 | 0.232 | −0.046 | 0.111 | 2.94 |

At charge 0, with the atoms of charge −1, VASP ended with these iterations and levels, in eV.

```
       N       E                     dE             d eps       ncg     rms          rms(c)
...
DAV:  10    -0.169967936315E+04    0.31856E+00   -0.18774E+00  1696   0.287E+00    0.506E+00
DAV:  11    -0.169965749821E+04    0.21865E-01   -0.40655E-01  1808   0.111E+00    0.391E+00
DAV:  12    -0.169964801692E+04    0.94813E-02   -0.54021E-02  1968   0.514E-01    0.210E+00
DAV:  13    -0.169964772674E+04    0.29018E-03   -0.36298E-02  1864   0.551E-01    0.493E-01
DAV:  14    -0.169964840451E+04   -0.67777E-03   -0.84474E-03  1632   0.196E-01    0.258E-01
DAV:  15    -0.169964835296E+04    0.51543E-04   -0.17929E-03  1664   0.824E-02
   1 F= -.16996484E+04 E0= -.16996484E+04  d E =-.169780E-07  mag=     1.0000

  free  energy   TOTEN  =     -1699.64835296 eV
  energy  without entropy=    -1699.64835295  energy(sigma->0) =    -1699.64835295

 spin component 1
 k-point     1 :       0.2300   -0.2300   -0.2920
  band No.  band energies     occupation
    369      -0.8213      1.00000
    370      -0.8052      1.00000
    371      -0.7969      1.00000
    372      -0.7785      1.00000
    373      -0.7352      1.00000
    374      -0.7161      1.00000
    375       2.0080      0.00000
    376       2.2833      0.00000
    377       2.4184      0.00000
    378       2.4475      0.00000
    379       2.5593      0.00000
    380       2.6653      0.00000
 spin component 2
 k-point     1 :       0.2300   -0.2300   -0.2920
  band No.  band energies     occupation
    368      -0.8178      1.00000
    369      -0.7995      1.00000
    370      -0.7939      1.00000
    371      -0.7758      1.00000
    372      -0.7389      1.00000
    373      -0.7119      1.00000
    374      -0.5655      0.00000
    375       2.0267      0.00000
    376       2.3267      0.00000
    377       2.4308      0.00000
    378       2.4555      0.00000
    379       2.5725      0.00000
```

This single point took 5 min of wall time on 16 CPU cores. Its potentials at the atoms were these, and are compared with those of the old charge's relaxed cell. Its atoms are Cl 1 to 54, K 55 to 62, Cs 63 to 68, Au 69 to 73 and Hg 74 to 90.

```
       1 -97.1928       2 -97.7806       3 -98.3480       4 -97.9222       5 -98.1495
       6 -97.8753       7 -98.0560       8 -98.0268       9 -98.0184      10 -97.9474
      11 -97.8890      12 -97.1772      13 -97.8034      14 -97.9462      15 -98.0181
      16 -97.9977      17 -97.9831      18 -97.8414      19 -97.2417      20 -97.8075
      21 -97.2439      22 -97.7824      23 -97.8344      24 -97.9864      25 -97.9913
      26 -98.0577      27 -98.0249      28 -97.3552      29 -97.4880      30 -97.8118
      31 -98.1032      32 -97.8834      33 -97.8609      34 -97.9161      35 -98.0564
      36 -97.9830      37 -97.9107      38 -98.0091      39 -97.3397      40 -97.8356
      41 -97.9280      42 -97.9106      43 -97.9676      44 -97.8917      45 -97.7794
      46 -97.8481      47 -97.8591      48 -97.2681      49 -97.8160      50 -97.7762
      51 -98.4906      52 -97.9887      53 -97.8238      54 -98.0509      55 -15.4826
      56 -15.3850      57 -15.2932      58 -15.4066      59 -15.5418      60 -15.3560
      61 -15.4119      62 -15.3598      63 -54.6556      64 -54.6614      65 -54.6753
      66 -54.6253      67 -54.7099      68 -54.5636      69 -77.3067      70 -78.2924
      71 -77.3860      72 -77.4108      73 -78.2823      74 -47.8779      75 -47.8678
      76 -47.7726      77 -47.8186      78 -47.8342      79 -47.9156      80 -47.8059
      81 -47.8625      82 -47.7813      83 -47.8908      84 -47.8361      85 -47.8009
      86 -47.8771      87 -47.9714      88 -48.2018      89 -47.7914      90 -47.8522
```

Here p = 0.652, and C = 0.076 V with a scatter of 0.063 V, so the correction is 0.111 − 0.4506 × (−0.348)² + 0.4506 × (0.652)² − (0.652)(0.076) − (+1)(−0.046) = +0.244 eV. Charge 0 then relaxes by (−1699.6483 + (0.244)) − (−1700.1691 + (0.000)) = 0.76 eV.

At charge −1, with the atoms of charge 0, VASP ended with these iterations and levels, in eV.

```
       N       E                     dE             d eps       ncg     rms          rms(c)
DAV:   1    -0.169942910879E+04   -0.16994E+04   -0.17337E+01   792   0.975E+00    0.126E+01
DAV:   2    -0.169927522415E+04    0.15388E+00   -0.14432E+00   816   0.353E+00    0.503E+00
DAV:   3    -0.169927049727E+04    0.47269E-02   -0.21117E-01   928   0.968E-01    0.200E+00
DAV:   4    -0.169927108071E+04   -0.58344E-03   -0.64539E-02   920   0.499E-01    0.699E-01
DAV:   5    -0.169927178185E+04   -0.70114E-03   -0.93634E-03   808   0.232E-01    0.240E-01
DAV:   6    -0.169927166761E+04    0.11424E-03   -0.13522E-03   736   0.814E-02
   1 F= -.16992717E+04 E0= -.16992717E+04  d E =-.115720E-24

  free  energy   TOTEN  =     -1699.27166761 eV
  energy  without entropy=    -1699.27166761  energy(sigma->0) =    -1699.27166761

 k-point     1 :       0.2300   -0.2300   -0.2920
  band No.  band energies     occupation
    369      -0.4495      2.00000
    370      -0.2813      2.00000
    371      -0.0921      2.00000
    372       0.0087      2.00000
    373       0.1079      2.00000
    374       1.3257      2.00000
    375       2.0468      0.00000
    376       2.2554      0.00000
    377       2.3470      0.00000
    378       2.4822      0.00000
    379       2.6719      0.00000
    380       2.7115      0.00000
```

This single point took 4 min of wall time on 16 CPU cores. Its potentials at the atoms were these, and are compared with those of the old charge's relaxed cell. Its atoms are Cl 1 to 54, K 55 to 62, Cs 63 to 68, Au 69 to 73 and Hg 74 to 90.

```
       1 -97.3647       2 -97.1134       3 -97.4631       4 -97.9799       5 -96.8200
       6 -98.1281       7 -96.8608       8 -98.2491       9 -98.1300      10 -98.1444
      11 -97.8116      12 -97.4715      13 -98.0369      14 -98.0916      15 -97.9680
      16 -98.0693      17 -97.8800      18 -98.0960      19 -97.3014      20 -98.0950
      21 -97.4053      22 -97.9930      23 -97.8835      24 -98.0906      25 -98.0373
      26 -97.8505      27 -98.0790      28 -97.3398      29 -97.5577      30 -97.9094
      31 -97.7686      32 -98.0377      33 -98.1330      34 -98.0280      35 -98.3168
      36 -97.8279      37 -98.2210      38 -97.9944      39 -97.4082      40 -98.0444
      41 -98.0933      42 -97.9309      43 -98.2317      44 -97.8316      45 -98.0540
      46 -96.5424      47 -98.0790      48 -97.3875      49 -97.7197      50 -98.0717
      51 -97.5745      52 -98.1441      53 -98.0553      54 -97.9665      55 -15.3729
      56 -15.4084      57 -15.5627      58 -15.6547      59 -15.3470      60 -15.4860
      61 -15.3265      62 -15.5788      63 -54.8899      64 -54.7383      65 -54.5139
      66 -54.8958      67 -54.5928      68 -54.7722      69 -77.6152      70 -76.7453
      71 -77.5563      72 -77.5429      73 -76.0408      74 -48.1272      75 -48.0179
      76 -47.9166      77 -47.6828      78 -48.0732      79 -47.9602      80 -48.0042
      81 -47.8136      82 -48.0636      83 -48.1768      84 -47.6275      85 -47.6207
      86 -47.9695      87 -47.6768      88 -47.6972      89 -48.0233      90 -48.0630
```

Here p = 0.000, and C = −0.032 V with a scatter of 0.043 V, so the correction is 0.000 − 0.4506 × (0.000)² + 0.4506 × (−1.000)² − (−1.000)(−0.032) − (−1)(0.000) = +0.419 eV. Charge −1 then relaxes by (−1699.2717 + (0.419)) − (−1699.9849 + (0.111)) = 1.02 eV.

The level is the difference of the two formation energies, 2.94 − (1.38) = 1.56 eV above the valence band. Between the two relaxed structures the atoms move by ΔQ = √(Σ m Δr²) = 13.05 amu^½ Å, and the furthest by 0.61 Å. ΔQ counts only the supercell's atoms, so the frequency takes the relaxation energies E′ before any correction, 0.521 eV at charge 0 and 0.713 eV at −1. Taking that one coordinate as harmonic, ħω = ħ√(2E′)/ΔQ is then 5.1 and 5.9 meV. The Huang–Rhys factors, the corrected energies over those, are 151.2 and 172.4. An emission band's width is √(8 ln 2) S_g ħω_g √(coth(ħω_e/2kT)/S_e), where g is the state that it ends in and e the one that it starts from.

| The carrier comes from or goes to the | Zero-phonon line (eV) | Absorption (eV) | Emission (eV) | Width at 300 K (eV) |
|---|---|---|---|---|
| conduction band | 3.55 − 1.56 = 2.00 | 2.00 + 0.76 = 2.76 ± 0.06 | 2.00 − 1.02 = 0.98 ± 0.05 | 0.63 |
| valence band | 1.56 | 1.56 + 1.02 = 2.58 ± 0.05 | 1.56 − 0.76 = 0.79 ± 0.06 | 0.41 |

### The Au-on-Hg antisite (+1/0)

Among the native defects, the two relaxed states gave these values.

| State | E_defect − E_perfect (eV) | Far atoms' constant (V) | E_corr (eV) | E_f against the pure elements, at E_F = 0 (eV) |
|---|---|---|---|---|
| Au-on-Hg antisite at +1 | 0.157 | −0.016 | 0.173 | 0.40 |
| Au-on-Hg antisite at 0 | 0.047 | 0.000 | 0.000 | 1.38 |

At charge +1, with the atoms of charge 0, VASP ended with these iterations and levels, in eV.

```
       N       E                     dE             d eps       ncg     rms          rms(c)
...
DAV:   5    -0.169975043478E+04   -0.65957E-02   -0.57900E-01   816   0.147E+00    0.216E+00
DAV:   6    -0.169974369181E+04    0.67430E-02   -0.81521E-02   816   0.677E-01    0.982E-01
DAV:   7    -0.169974147125E+04    0.22206E-02   -0.14056E-02   848   0.232E-01    0.497E-01
DAV:   8    -0.169974103307E+04    0.43817E-03   -0.82962E-03   832   0.182E-01    0.220E-01
DAV:   9    -0.169974068006E+04    0.35301E-03   -0.19431E-03   808   0.101E-01    0.110E-01
DAV:  10    -0.169974072701E+04   -0.46948E-04   -0.10632E-03   680   0.538E-02
   1 F= -.16997407E+04 E0= -.16997407E+04  d E =-.273595E-05

  free  energy   TOTEN  =     -1699.74072701 eV
  energy  without entropy=    -1699.74072427  energy(sigma->0) =    -1699.74072564

 k-point     1 :       0.2300   -0.2300   -0.2920
  band No.  band energies     occupation
    368      -0.8013      2.00000
    369      -0.7898      2.00000
    370      -0.7784      2.00000
    371      -0.7597      2.00000
    372      -0.7264      2.00000
    373      -0.7051      1.99998
    374      -0.5850      0.00002
    375       2.1006      0.00000
    376       2.4123      0.00000
    377       2.4709      0.00000
    378       2.5298      0.00000
    379       2.6874      0.00000
```

This single point took 5 min of wall time on 16 CPU cores. Its potentials at the atoms were these, and are compared with those of the old charge's relaxed cell. Its atoms are Cl 1 to 54, K 55 to 62, Cs 63 to 68, Au 69 to 73 and Hg 74 to 90.

```
       1 -97.2824       2 -97.6993       3 -98.4570       4 -97.8915       5 -98.4636
       6 -97.8346       7 -98.4486       8 -97.9785       9 -97.9792      10 -97.8775
      11 -98.0280      12 -97.2074      13 -97.8107      14 -97.9011      15 -97.9319
      16 -97.9839      17 -97.9121      18 -97.7988      19 -97.2258      20 -97.7604
      21 -97.2302      22 -97.7489      23 -97.8173      24 -97.9941      25 -97.9958
      26 -98.0953      27 -98.0670      28 -97.2974      29 -97.5043      30 -97.9084
      31 -98.2152      32 -97.8533      33 -97.8311      34 -97.8988      35 -97.9936
      36 -98.1232      37 -97.8776      38 -98.0203      39 -97.2861      40 -97.8076
      41 -97.9244      42 -98.1210      43 -97.9176      44 -98.1846      45 -97.7855
      46 -98.5634      47 -97.8131      48 -97.2791      49 -97.8498      50 -97.7674
      51 -98.5178      52 -98.0280      53 -97.7930      54 -98.1055      55 -15.4730
      56 -15.3232      57 -15.2598      58 -15.3319      59 -15.6284      60 -15.3259
      61 -15.3723      62 -15.3137      63 -54.5621      64 -54.6034      65 -54.6526
      66 -54.5419      67 -54.7747      68 -54.5051      69 -77.3298      70 -78.6607
      71 -77.3106      72 -77.4271      73 -79.2392      74 -47.8150      75 -47.8452
      76 -47.7653      77 -47.7262      78 -47.8094      79 -47.9126      80 -47.8039
      81 -47.8479      82 -47.8036      83 -47.8470      84 -47.8749      85 -48.0591
      86 -47.8495      87 -48.0378      88 -48.1966      89 -47.7973      90 -47.7971
```

Here p = 0.000, and C = 0.082 V with a scatter of 0.044 V, so the correction is 0.000 − 0.4506 × (0.000)² + 0.4506 × (1.000)² − (1.000)(0.082) − (+1)(0.000) = +0.369 eV. Charge +1 then relaxes by (−1699.7407 + (0.369)) − (−1700.0598 + (0.173)) = 0.51 eV.

At charge 0, with the atoms of charge +1, VASP ended with these iterations and levels, in eV.

```
       N       E                     dE             d eps       ncg     rms          rms(c)
...
DAV:  12    -0.169976614285E+04    0.60959E-02   -0.43747E-02  1808   0.433E-01    0.200E+00
DAV:  13    -0.169976238622E+04    0.37566E-02   -0.41800E-02  1944   0.644E-01    0.497E-01
DAV:  14    -0.169976241633E+04   -0.30111E-04   -0.12782E-02  1824   0.236E-01    0.211E-01
DAV:  15    -0.169976208160E+04    0.33472E-03   -0.20850E-03  1528   0.103E-01    0.114E-01
DAV:  16    -0.169976181612E+04    0.26548E-03   -0.30750E-04   936   0.688E-02    0.101E-01
DAV:  17    -0.169976168525E+04    0.13088E-03   -0.33128E-04   936   0.539E-02
   1 F= -.16997617E+04 E0= -.16997617E+04  d E =-.113122E-18  mag=     1.0000

  free  energy   TOTEN  =     -1699.76168525 eV
  energy  without entropy=    -1699.76168525  energy(sigma->0) =    -1699.76168525

 spin component 1
 k-point     1 :       0.2300   -0.2300   -0.2920
  band No.  band energies     occupation
    369      -0.7044      1.00000
    370      -0.6756      1.00000
    371      -0.6307      1.00000
    372      -0.5642      1.00000
    373      -0.5436      1.00000
    374       0.7349      1.00000
    375       2.0749      0.00000
    376       2.2994      0.00000
    377       2.3846      0.00000
    378       2.5255      0.00000
    379       2.7225      0.00000
    380       2.7409      0.00000
 spin component 2
 k-point     1 :       0.2300   -0.2300   -0.2920
  band No.  band energies     occupation
    368      -0.7327      1.00000
    369      -0.6698      1.00000
    370      -0.6071      1.00000
    371      -0.5547      1.00000
    372      -0.4936      1.00000
    373      -0.4754      1.00000
    374       1.3877      0.00000
    375       2.0782      0.00000
    376       2.3002      0.00000
    377       2.3867      0.00000
    378       2.5276      0.00000
    379       2.7253      0.00000
```

This single point took 6 min of wall time on 16 CPU cores. Its potentials at the atoms were these, and are compared with those of the old charge's relaxed cell. Its atoms are Cl 1 to 54, K 55 to 62, Cs 63 to 68, Au 69 to 73 and Hg 74 to 90.

```
       1 -97.3326       2 -96.9450       3 -97.6584       4 -97.9178       5 -97.2821
       6 -98.0696       7 -97.3341       8 -98.1464       9 -98.0956      10 -98.0539
      11 -97.8268      12 -97.4287      13 -97.9694      14 -98.0365      15 -97.8613
      16 -98.0519      17 -97.7559      18 -98.0599      19 -97.2102      20 -98.0109
      21 -97.3685      22 -97.9048      23 -97.8996      24 -98.0876      25 -98.0613
      26 -97.9297      27 -98.0421      28 -97.3730      29 -97.5825      30 -97.9447
      31 -97.9076      32 -98.0016      33 -98.0974      34 -98.0051      35 -98.2540
      36 -97.8689      37 -98.1615      38 -98.0052      39 -97.4285      40 -98.0530
      41 -98.0619      42 -98.0614      43 -98.1436      44 -98.0215      45 -97.9931
      46 -97.2846      47 -98.0758      48 -97.4029      49 -97.7150      50 -98.0218
      51 -97.6721      52 -98.1416      53 -97.9767      54 -97.9685      55 -15.3820
      56 -15.3455      57 -15.4896      58 -15.5431      59 -15.4359      60 -15.4342
      61 -15.2990      62 -15.5171      63 -54.7719      64 -54.6338      65 -54.5320
      66 -54.7709      67 -54.6994      68 -54.7113      69 -77.5639      70 -77.4047
      71 -77.4955      72 -77.4985      73 -77.6500      74 -48.0146      75 -47.9787
      76 -47.8461      77 -47.5727      78 -48.0065      79 -47.9622      80 -47.9455
      81 -47.8553      82 -47.9954      83 -48.1195      84 -47.6773      85 -47.8535
      86 -47.9344      87 -47.7530      88 -47.8262      89 -47.9975      90 -48.0497
```

Here p = −0.652, and C = −0.032 V with a scatter of 0.031 V, so the correction is 0.173 − 0.4506 × (0.348)² + 0.4506 × (−0.652)² − (−0.652)(−0.032) − (−1)(−0.016) = +0.273 eV. Charge 0 then relaxes by (−1699.7617 + (0.273)) − (−1700.1691 + (0.000)) = 0.68 eV.

The level is the difference of the two formation energies, 1.38 − (0.40) = 0.98 eV above the valence band. Between the two relaxed structures the atoms move by ΔQ = √(Σ m Δr²) = 7.63 amu^½ Å, and the furthest by 0.25 Å. ΔQ counts only the supercell's atoms, so the frequency takes the relaxation energies E′ before any correction, 0.319 eV at charge +1 and 0.407 eV at 0. Taking that one coordinate as harmonic, ħω = ħ√(2E′)/ΔQ is then 6.8 and 7.6 meV. The Huang–Rhys factors, the corrected energies over those, are 76.1 and 89.0. An emission band's width is √(8 ln 2) S_g ħω_g √(coth(ħω_e/2kT)/S_e), where g is the state that it ends in and e the one that it starts from.

| The carrier comes from or goes to the | Zero-phonon line (eV) | Absorption (eV) | Emission (eV) | Width at 300 K (eV) |
|---|---|---|---|---|
| conduction band | 3.55 − 0.98 = 2.57 | 2.57 + 0.51 = 3.09 ± 0.05 | 2.57 − 0.68 = 1.89 ± 0.05 | 0.51 |
| valence band | 0.98 | 0.98 + 0.68 = 1.66 ± 0.05 | 0.98 − 0.51 = 0.47 ± 0.05 | 0.34 |

### The Hg-on-Au antisite (+1/0)

Among the native defects, the two relaxed states gave these values.

| State | E_defect − E_perfect (eV) | Far atoms' constant (V) | E_corr (eV) | E_f against the pure elements, at E_F = 0 (eV) |
|---|---|---|---|---|
| Hg-on-Au antisite at +1 | 0.504 | 0.034 | 0.123 | −1.97 |
| Hg-on-Au antisite at 0 | 1.837 | 0.000 | 0.000 | 0.51 |

At charge +1, with the atoms of charge 0, VASP ended with these iterations and levels, in eV.

```
       N       E                     dE             d eps       ncg     rms          rms(c)
DAV:   1    -0.169852450508E+04   -0.16985E+04   -0.17042E+01   800   0.967E+00    0.126E+01
DAV:   2    -0.169838646478E+04    0.13804E+00   -0.13903E+00   864   0.334E+00    0.492E+00
DAV:   3    -0.169837943084E+04    0.70339E-02   -0.19428E-01   944   0.907E-01    0.202E+00
DAV:   4    -0.169838060499E+04   -0.11742E-02   -0.57398E-02   944   0.453E-01    0.610E-01
DAV:   5    -0.169838142540E+04   -0.82041E-03   -0.79668E-03   832   0.185E-01    0.224E-01
DAV:   6    -0.169838135369E+04    0.71719E-04   -0.94037E-04   696   0.695E-02
   1 F= -.16983814E+04 E0= -.16983814E+04  d E =-.673710E-26

  free  energy   TOTEN  =     -1698.38135369 eV
  energy  without entropy=    -1698.38135369  energy(sigma->0) =    -1698.38135369

 k-point     1 :       0.2300   -0.2300   -0.2920
  band No.  band energies     occupation
    369      -0.8071      2.00000
    370      -0.7863      2.00000
    371      -0.7646      2.00000
    372      -0.7558      2.00000
    373      -0.7114      2.00000
    374      -0.6968      2.00000
    375      -0.3917      0.00000
    376       1.8224      0.00000
    377       2.0498      0.00000
    378       2.4065      0.00000
    379       2.4989      0.00000
    380       2.5460      0.00000
```

This single point took 3 min of wall time on 16 CPU cores. Its potentials at the atoms were these, and are compared with those of the old charge's relaxed cell. Its atoms are Cl 1 to 54, K 55 to 62, Cs 63 to 68, Au 69 to 71 and Hg 72 to 90.

```
       1 -97.2091       2 -97.5715       3 -97.7831       4 -97.8281       5 -97.8277
       6 -98.8774       7 -97.8712       8 -98.1813       9 -97.9168      10 -98.3882
      11 -97.8259      12 -97.4935      13 -97.8131      14 -97.9148      15 -97.8854
      16 -98.0480      17 -97.8056      18 -98.4477      19 -97.1138      20 -97.8001
      21 -97.4826      22 -97.8149      23 -98.3852      24 -97.8686      25 -98.6117
      26 -97.8827      27 -97.9557      28 -97.4213      29 -97.3348      30 -97.8030
      31 -97.8152      32 -97.8678      33 -97.8414      34 -97.7862      35 -98.2539
      36 -97.9735      37 -98.0365      38 -97.8571      39 -97.4725      40 -98.3474
      41 -98.5850      42 -97.9333      43 -98.1441      44 -97.7918      45 -97.9363
      46 -97.1579      47 -98.8925      48 -97.4184      49 -97.9037      50 -97.9263
      51 -97.8626      52 -97.9820      53 -97.9342      54 -98.0644      55 -15.4472
      56 -15.4077      57 -15.5359      58 -15.4448      59 -15.2976      60 -15.3084
      61 -15.3572      62 -15.7014      63 -54.8107      64 -54.4804      65 -54.6355
      66 -54.8313      67 -54.6543      68 -54.5461      69 -77.3459      70 -77.3653
      71 -77.3652      72 -48.1544      73 -47.7794      74 -47.7452      75 -47.6396
      76 -48.1773      77 -47.7922      78 -47.8346      79 -48.4762      80 -47.8593
      81 -49.3813      82 -48.0897      83 -47.8388      84 -47.8710      85 -47.6468
      86 -47.8631      87 -47.7740      88 -47.8389      89 -47.8343      90 -48.4970
```

Here p = 0.000, and C = 0.022 V with a scatter of 0.015 V, so the correction is 0.000 − 0.4506 × (0.000)² + 0.4506 × (1.000)² − (1.000)(0.022) − (+1)(0.000) = +0.429 eV. Charge +1 then relaxes by (−1698.3814 + (0.429)) − (−1699.7122 + (0.123)) = 1.64 eV.

At charge 0, with the atoms of charge +1, VASP ended with these iterations and levels, in eV.

```
       N       E                     dE             d eps       ncg     rms          rms(c)
...
DAV:  11    -0.169775094479E+04    0.29155E-01   -0.50624E-01  1816   0.120E+00    0.419E+00
DAV:  12    -0.169774055203E+04    0.10393E-01   -0.57097E-02  1912   0.540E-01    0.219E+00
DAV:  13    -0.169773846556E+04    0.20865E-02   -0.47193E-02  1920   0.608E-01    0.585E-01
DAV:  14    -0.169773917931E+04   -0.71375E-03   -0.10715E-02  1696   0.194E-01    0.254E-01
DAV:  15    -0.169773916676E+04    0.12552E-04   -0.22899E-03  1528   0.758E-02    0.127E-01
DAV:  16    -0.169773913666E+04    0.30104E-04   -0.23319E-04   936   0.342E-02
   1 F= -.16977391E+04 E0= -.16977391E+04  d E =-.265160E-12  mag=     1.0000

  free  energy   TOTEN  =     -1697.73913666 eV
  energy  without entropy=    -1697.73913666  energy(sigma->0) =    -1697.73913666

 spin component 1
 k-point     1 :       0.2300   -0.2300   -0.2920
  band No.  band energies     occupation
    370      -0.9327      1.00000
    371      -0.9149      1.00000
    372      -0.8781      1.00000
    373      -0.8202      1.00000
    374      -0.8047      1.00000
    375       1.9779      1.00000
    376       2.2977      0.00000
    377       2.3510      0.00000
    378       2.4337      0.00000
    379       2.5032      0.00000
    380       2.6701      0.00000
    381       2.6819      0.00000
 spin component 2
 k-point     1 :       0.2300   -0.2300   -0.2920
  band No.  band energies     occupation
    369      -0.9342      1.00000
    370      -0.9270      1.00000
    371      -0.9097      1.00000
    372      -0.8689      1.00000
    373      -0.8126      1.00000
    374      -0.7955      1.00000
    375       2.0234      0.00000
    376       2.3339      0.00000
    377       2.3882      0.00000
    378       2.4908      0.00000
    379       2.5435      0.00000
    380       2.7092      0.00000
```

This single point took 6 min of wall time on 16 CPU cores. Its potentials at the atoms were these, and are compared with those of the old charge's relaxed cell. Its atoms are Cl 1 to 54, K 55 to 62, Cs 63 to 68, Au 69 to 71 and Hg 72 to 90.

```
       1 -97.3576       2 -97.5469       3 -98.0476       4 -97.9010       5 -97.9191
       6 -98.3707       7 -97.9335       8 -98.0502       9 -98.0355      10 -98.0912
      11 -97.9772      12 -97.2800      13 -97.8944      14 -97.9747      15 -97.9434
      16 -98.0860      17 -97.8731      18 -97.9938      19 -97.3413      20 -98.0139
      21 -97.4871      22 -97.8433      23 -97.7512      24 -98.0643      25 -98.0056
      26 -98.0452      27 -98.0146      28 -97.4616      29 -97.4958      30 -97.9374
      31 -97.9735      32 -97.9999      33 -98.0024      34 -97.9595      35 -98.0909
      36 -98.0461      37 -97.9900      38 -97.9959      39 -97.5430      40 -97.7505
      41 -98.2847      42 -97.9292      43 -98.0536      44 -97.8626      45 -97.9170
      46 -97.3258      47 -98.3430      48 -97.2860      49 -97.8180      50 -97.8838
      51 -98.0930      52 -98.0219      53 -97.9043      54 -98.0594      55 -15.5277
      56 -15.4673      57 -15.4592      58 -15.5686      59 -15.4898      60 -15.3778
      61 -15.3884      62 -15.5003      63 -54.8171      64 -54.6696      65 -54.7328
      66 -54.7202      67 -54.7427      68 -54.5774      69 -77.4010      70 -77.6251
      71 -77.4961      72 -47.9312      73 -47.9226      74 -47.7828      75 -47.7035
      76 -47.9559      77 -47.9048      78 -47.8637      79 -47.6923      80 -47.8898
      81 -48.3811      82 -47.9391      83 -47.9096      84 -47.7940      85 -47.6679
      86 -47.9091      87 -47.8972      88 -48.0241      89 -47.8299      90 -47.7304
```

Here p = −0.652, and C = −0.151 V with a scatter of 0.059 V, so the correction is 0.123 − 0.4506 × (0.348)² + 0.4506 × (−0.652)² − (−0.652)(−0.151) − (−1)(0.034) = +0.195 eV. Charge 0 then relaxes by (−1697.7391 + (0.195)) − (−1698.3800 + (0.000)) = 0.84 eV. At these atoms the electron is spread widely enough to count as a band's, so the defect's own relaxation energy may be larger than this.

The level is the difference of the two formation energies, 0.51 − (−1.97) = 2.47 eV above the valence band. Charge 0 is never the lowest, so it is metastable. A carrier spread out at the other charge's atoms, so the marked energies may be only bounds, with no band shape.

| The carrier comes from or goes to the | Zero-phonon line (eV) | Absorption (eV) | Emission (eV) | Width at 300 K (eV) |
|---|---|---|---|---|
| conduction band | 3.55 − 2.47 = 1.08 | 1.08 + 1.64 = 2.72 ± 0.02 | 1.08 − 0.84 = 0.25 ± 0.07 or less |  |
| valence band | 2.47 | 2.47 + 0.84 = 3.31 ± 0.07 or more | 2.47 − 1.64 = 0.84 ± 0.02 |  |

### The Hg-on-Au antisite (0/−1)

Among the native defects, the two relaxed states gave these values.

| State | E_defect − E_perfect (eV) | Far atoms' constant (V) | E_corr (eV) | E_f against the pure elements, at E_F = 0 (eV) |
|---|---|---|---|---|
| Hg-on-Au antisite at 0 | 1.837 | 0.000 | 0.000 | 0.51 |
| Hg-on-Au antisite at −1 | 2.238 | −0.003 | 0.154 | 2.32 |

At charge 0, with the atoms of charge −1, VASP ended with these iterations and levels, in eV.

```
       N       E                     dE             d eps       ncg     rms          rms(c)
...
DAV:  11    -0.169767247464E+04    0.47069E-01   -0.59869E-01  1776   0.133E+00    0.514E+00
DAV:  12    -0.169765136651E+04    0.21108E-01   -0.67880E-02  1888   0.566E-01    0.334E+00
DAV:  13    -0.169763696221E+04    0.14404E-01   -0.99893E-02  1880   0.938E-01    0.908E-01
DAV:  14    -0.169763820991E+04   -0.12477E-02   -0.25109E-02  1736   0.297E-01    0.379E-01
DAV:  15    -0.169763808552E+04    0.12439E-03   -0.35995E-03  1640   0.106E-01    0.208E-01
DAV:  16    -0.169763795551E+04    0.13001E-03   -0.48743E-04   976   0.665E-02
   1 F= -.16976380E+04 E0= -.16976380E+04  d E =-.279449E-05  mag=     1.0000

  free  energy   TOTEN  =     -1697.63795551 eV
  energy  without entropy=    -1697.63795271  energy(sigma->0) =    -1697.63795411

 spin component 1
 k-point     1 :       0.2300   -0.2300   -0.2920
  band No.  band energies     occupation
    370      -0.8390      1.00000
    371      -0.8167      1.00000
    372      -0.8077      1.00000
    373      -0.7897      1.00000
    374      -0.7507      1.00000
    375      -0.7338      1.00000
    376       1.6277      0.00000
    377       2.0173      0.00000
    378       2.3641      0.00000
    379       2.4847      0.00000
    380       2.5205      0.00000
    381       2.6143      0.00000
 spin component 2
 k-point     1 :       0.2300   -0.2300   -0.2920
  band No.  band energies     occupation
    369      -0.8374      1.00000
    370      -0.8093      1.00000
    371      -0.7998      1.00000
    372      -0.7873      1.00000
    373      -0.7489      1.00000
    374      -0.7334      0.99998
    375      -0.6182      0.00002
    376       1.7171      0.00000
    377       2.0326      0.00000
    378       2.3667      0.00000
    379       2.4906      0.00000
    380       2.5489      0.00000
```

This single point took 15 min of wall time on 16 CPU cores. Its potentials at the atoms were these, and are compared with those of the old charge's relaxed cell. Its atoms are Cl 1 to 54, K 55 to 62, Cs 63 to 68, Au 69 to 71 and Hg 72 to 90.

```
       1 -97.2441       2 -97.5753       3 -97.8131       4 -97.8984       5 -97.8853
       6 -98.0182       7 -97.9189       8 -98.0461       9 -97.9934      10 -98.2830
      11 -97.8648      12 -97.5597      13 -97.8557      14 -97.9863      15 -97.9497
      16 -98.0745      17 -97.8793      18 -98.3577      19 -97.1587      20 -97.8022
      21 -97.4415      22 -97.8590      23 -98.3955      24 -97.8693      25 -98.5683
      26 -97.8628      27 -98.0371      28 -97.3865      29 -97.3664      30 -97.9028
      31 -97.8306      32 -97.8965      33 -97.8787      34 -97.8606      35 -98.1162
      36 -97.9883      37 -97.8589      38 -97.9477      39 -97.4116      40 -98.4122
      41 -98.3284      42 -97.9298      43 -97.9882      44 -97.8495      45 -97.9547
      46 -97.1646      47 -97.9777      48 -97.4829      49 -97.7871      50 -97.8758
      51 -97.8988      52 -98.0187      53 -97.9655      54 -97.9779      55 -15.5283
      56 -15.4432      57 -15.5254      58 -15.4527      59 -15.4116      60 -15.4298
      61 -15.4188      62 -15.7351      63 -54.8387      64 -54.5983      65 -54.6840
      66 -54.6593      67 -54.7198      68 -54.6239      69 -77.4415      70 -77.3488
      71 -77.4413      72 -48.0331      73 -47.8526      74 -47.8123      75 -47.7138
      76 -47.9995      77 -47.8735      78 -47.8972      79 -48.5394      80 -47.9031
      81 -48.1736      82 -47.9139      83 -47.8604      84 -47.7834      85 -47.6845
      86 -47.9124      87 -47.8054      88 -47.8150      89 -47.8454      90 -48.4780
```

Here p = 0.652, and C = 0.046 V with a scatter of 0.020 V, so the correction is 0.154 − 0.4506 × (−0.348)² + 0.4506 × (0.652)² − (0.652)(0.046) − (+1)(−0.003) = +0.264 eV. Charge 0 then relaxes by (−1697.6380 + (0.264)) − (−1698.3800 + (0.000)) = 1.01 eV.

At charge −1, with the atoms of charge 0, VASP ended with these iterations and levels, in eV.

```
       N       E                     dE             d eps       ncg     rms          rms(c)
...
DAV:   2    -0.169695156296E+04    0.20701E+00   -0.13887E+00   840   0.351E+00    0.518E+00
DAV:   3    -0.169694860460E+04    0.29584E-02   -0.38570E-01   960   0.121E+00    0.226E+00
DAV:   4    -0.169694886212E+04   -0.25753E-03   -0.13616E-01   952   0.762E-01    0.766E-01
DAV:   5    -0.169694787216E+04    0.98997E-03   -0.18601E-02   808   0.272E-01    0.304E-01
DAV:   6    -0.169694811920E+04   -0.24704E-03   -0.39360E-03   792   0.960E-02    0.133E-01
DAV:   7    -0.169694819355E+04   -0.74355E-04   -0.64513E-04   512   0.492E-02
   1 F= -.16969482E+04 E0= -.16969482E+04  d E =-.392189E-15

  free  energy   TOTEN  =     -1696.94819355 eV
  energy  without entropy=    -1696.94819355  energy(sigma->0) =    -1696.94819355

 k-point     1 :       0.2300   -0.2300   -0.2920
  band No.  band energies     occupation
    370      -0.8878      2.00000
    371      -0.8602      2.00000
    372      -0.8220      2.00000
    373      -0.7797      2.00000
    374      -0.6482      2.00000
    375       1.6405      2.00000
    376       2.0203      0.00000
    377       2.2566      0.00000
    378       2.2839      0.00000
    379       2.4358      0.00000
    380       2.6186      0.00000
    381       2.6376      0.00000
```

This single point took 9 min of wall time on 16 CPU cores. Its potentials at the atoms were these, and are compared with those of the old charge's relaxed cell. Its atoms are Cl 1 to 54, K 55 to 62, Cs 63 to 68, Au 69 to 71 and Hg 72 to 90.

```
       1 -97.4568       2 -97.5440       3 -98.1812       4 -98.0943       5 -98.1393
       6 -96.6050       7 -98.1482       8 -98.0112       9 -98.2431      10 -97.9252
      11 -98.1831      12 -97.3791      13 -98.0252      14 -98.1646      15 -98.1244
      16 -98.1833      17 -98.0738      18 -97.6286      19 -97.4729      20 -97.9278
      21 -97.3895      22 -97.9633      23 -97.6610      24 -98.1317      25 -97.7994
      26 -98.0655      27 -98.2673      28 -97.3686      29 -97.5923      30 -98.1285
      31 -98.0827      32 -98.1212      33 -97.9556      34 -98.1709      35 -97.8990
      36 -98.1942      37 -97.7771      38 -98.2035      39 -97.3722      40 -97.6357
      41 -97.9517      42 -98.0088      43 -97.9728      44 -98.0599      45 -97.9649
      46 -97.4153      47 -96.3624      48 -97.3393      49 -97.7841      50 -97.8972
      51 -98.2536      52 -98.1956      53 -98.0028      54 -98.1363      55 -15.6552
      56 -15.5347      57 -15.2724      58 -15.5481      59 -15.7296      60 -15.5293
      61 -15.4756      62 -15.3472      63 -54.8342      64 -54.9303      65 -54.8149
      66 -54.4416      67 -54.8654      68 -54.7261      69 -77.4793      70 -77.7459
      71 -77.6711      72 -47.8222      73 -48.1191      74 -47.9835      75 -47.8914
      76 -47.7989      77 -48.1216      78 -48.0236      79 -47.5802      80 -47.9967
      81 -45.9690      82 -47.6521      83 -48.1176      84 -47.8226      85 -47.8352
      86 -48.0665      87 -48.0923      88 -48.0526      89 -47.9346      90 -47.6015
```

Here p = 0.000, and C = −0.052 V with a scatter of 0.022 V, so the correction is 0.000 − 0.4506 × (0.000)² + 0.4506 × (−1.000)² − (−1.000)(−0.052) − (−1)(0.000) = +0.398 eV. Charge −1 then relaxes by (−1696.9482 + (0.398)) − (−1697.9782 + (0.154)) = 1.27 eV.

The level is the difference of the two formation energies, 2.32 − (0.51) = 1.82 eV above the valence band. Between the two relaxed structures the atoms move by ΔQ = √(Σ m Δr²) = 11.39 amu^½ Å, and the furthest by 0.62 Å. Charge 0 is never the lowest, so it is metastable. ΔQ counts only the supercell's atoms, so the frequency takes the relaxation energies E′ before any correction, 0.742 eV at charge 0 and 1.030 eV at −1. Taking that one coordinate as harmonic, ħω = ħ√(2E′)/ΔQ is then 6.9 and 8.1 meV. The Huang–Rhys factors, the corrected energies over those, are 145.5 and 156.5. An emission band's width is √(8 ln 2) S_g ħω_g √(coth(ħω_e/2kT)/S_e), where g is the state that it ends in and e the one that it starts from.

| The carrier comes from or goes to the | Zero-phonon line (eV) | Absorption (eV) | Emission (eV) | Width at 300 K (eV) |
|---|---|---|---|---|
| conduction band | 3.55 − 1.82 = 1.74 | 1.74 + 1.01 = 2.74 ± 0.05 | 1.74 − 1.27 = 0.46 ± 0.03 | 0.68 |
| valence band | 1.82 | 1.82 + 1.27 = 3.09 ± 0.03 | 1.82 − 1.01 = 0.81 ± 0.05 | 0.48 |

### The Cl vacancy (+1/0)

Among the native defects, the two relaxed states gave these values.

| State | E_defect − E_perfect (eV) | Far atoms' constant (V) | E_corr (eV) | E_f against the pure elements, at E_F = 0 (eV) |
|---|---|---|---|---|
| Cl vacancy at +1 | 6.688 | 0.069 | 0.087 | −0.44 |
| Cl vacancy at 0 | 8.317 | 0.000 | 0.000 | 2.37 |

At charge +1, with the atoms of charge 0, VASP ended with these iterations and levels, in eV.

```
       N       E                     dE             d eps       ncg     rms          rms(c)
DAV:   1    -0.169245363193E+04   -0.16925E+04   -0.17011E+01   784   0.987E+00    0.125E+01
DAV:   2    -0.169230186389E+04    0.15177E+00   -0.14564E+00   816   0.352E+00    0.500E+00
DAV:   3    -0.169229550690E+04    0.63570E-02   -0.20963E-01   904   0.951E-01    0.204E+00
DAV:   4    -0.169229561960E+04   -0.11271E-03   -0.61647E-02   936   0.504E-01    0.687E-01
DAV:   5    -0.169229626551E+04   -0.64590E-03   -0.10788E-02   816   0.249E-01    0.253E-01
DAV:   6    -0.169229615524E+04    0.11027E-03   -0.13975E-03   728   0.841E-02
   1 F= -.16922962E+04 E0= -.16922962E+04  d E =-.147361E-12

  free  energy   TOTEN  =     -1692.29615524 eV
  energy  without entropy=    -1692.29615524  energy(sigma->0) =    -1692.29615524

 k-point     1 :       0.2300   -0.2300   -0.2920
  band No.  band energies     occupation
    365      -0.8513      2.00000
    366      -0.8420      2.00000
    367      -0.8228      2.00000
    368      -0.7964      2.00000
    369      -0.7669      2.00000
    370      -0.7405      2.00000
    371       0.0031      0.00000
    372       1.7542      0.00000
    373       2.1481      0.00000
    374       2.3877      0.00000
    375       2.4837      0.00000
    376       2.5189      0.00000
```

This single point took 3 min of wall time on 16 CPU cores. Its potentials at the atoms were these, and are compared with those of the old charge's relaxed cell. Its atoms are Cl 1 to 53, K 54 to 61, Cs 62 to 67, Au 68 to 71 and Hg 72 to 89.

```
       1 -97.4212       2 -97.5274       3 -98.2985       4 -98.0421       5 -98.6295
       6 -97.8031       7 -98.7055       8 -98.0238       9 -97.9803      10 -97.8800
      11 -98.6863      12 -97.2039      13 -97.7996      14 -97.9347      15 -97.9543
      16 -97.9705      17 -98.0179      18 -97.8441      19 -97.2367      20 -97.7814
      21 -97.2606      22 -97.7574      23 -97.7865      24 -98.0119      25 -97.9224
      26 -97.9106      27 -98.1074      28 -97.2841      29 -97.5061      30 -97.8910
      31 -98.0675      32 -97.9137      33 -97.9008      34 -97.9797      35 -98.0670
      36 -98.7685      37 -97.9527      38 -98.0733      39 -97.2831      40 -97.9809
      41 -97.9858      42 -98.1352      43 -97.9319      44 -98.2369      45 -97.8944
      46 -97.9868      47 -97.2949      48 -98.1916      49 -97.8481      50 -98.7154
      51 -98.1564      52 -97.8897      53 -98.1347      54 -15.6040      55 -15.4747
      56 -15.2739      57 -15.3267      58 -15.6722      59 -15.4131      60 -15.4425
      61 -15.4487      62 -54.5501      63 -54.7283      64 -54.8652      65 -54.6920
      66 -54.9574      67 -54.5737      68 -77.3261      69 -78.0946      70 -77.3304
      71 -77.4744      72 -47.8379      73 -47.8990      74 -47.7948      75 -47.7845
      76 -47.8209      77 -47.9150      78 -47.8954      79 -47.7691      80 -47.8518
      81 -47.9131      82 -49.1903      83 -48.0454      84 -48.0018      85 -47.8450
      86 -49.0830      87 -47.9930      88 -47.8854      89 -47.8680
```

Here p = 0.000, and C = 0.025 V with a scatter of 0.039 V, so the correction is 0.000 − 0.4506 × (0.000)² + 0.4506 × (1.000)² − (1.000)(0.025) − (+1)(0.000) = +0.426 eV. Charge +1 then relaxes by (−1692.2962 + (0.426)) − (−1693.5280 + (0.087)) = 1.57 eV.

At charge 0, with the atoms of charge +1, VASP ended with these iterations and levels, in eV.

```
       N       E                     dE             d eps       ncg     rms          rms(c)
...
DAV:  10    -0.169157760450E+04    0.36092E+00   -0.18824E+00  1736   0.288E+00    0.499E+00
DAV:  11    -0.169155565680E+04    0.21948E-01   -0.41700E-01  1768   0.112E+00    0.367E+00
DAV:  12    -0.169154906623E+04    0.65906E-02   -0.53041E-02  1848   0.549E-01    0.165E+00
DAV:  13    -0.169155059197E+04   -0.15257E-02   -0.30050E-02  1816   0.468E-01    0.353E-01
DAV:  14    -0.169155117357E+04   -0.58160E-03   -0.73082E-03  1720   0.168E-01    0.198E-01
DAV:  15    -0.169155117908E+04   -0.55056E-05   -0.10454E-03  1352   0.568E-02
   1 F= -.16915512E+04 E0= -.16915512E+04  d E =-.869985E-16  mag=     1.0000

  free  energy   TOTEN  =     -1691.55117908 eV
  energy  without entropy=    -1691.55117908  energy(sigma->0) =    -1691.55117908

 spin component 1
 k-point     1 :       0.2300   -0.2300   -0.2920
  band No.  band energies     occupation
    366      -0.9416      1.00000
    367      -0.9302      1.00000
    368      -0.9146      1.00000
    369      -0.8605      1.00000
    370      -0.8224      1.00000
    371       1.9789      1.00000
    372       2.2252      0.00000
    373       2.3075      0.00000
    374       2.3880      0.00000
    375       2.5382      0.00000
    376       2.6442      0.00000
    377       2.6962      0.00000
 spin component 2
 k-point     1 :       0.2300   -0.2300   -0.2920
  band No.  band energies     occupation
    365      -0.9587      1.00000
    366      -0.9319      1.00000
    367      -0.9240      1.00000
    368      -0.9049      1.00000
    369      -0.8525      1.00000
    370      -0.8121      1.00000
    371       2.0239      0.00000
    372       2.2667      0.00000
    373       2.3458      0.00000
    374       2.4234      0.00000
    375       2.5750      0.00000
    376       2.6866      0.00000
```

This single point took 7 min of wall time on 16 CPU cores. Its potentials at the atoms were these, and are compared with those of the old charge's relaxed cell. Its atoms are Cl 1 to 53, K 54 to 61, Cs 62 to 67, Au 68 to 71 and Hg 72 to 89.

```
       1 -97.5160       2 -97.5135       3 -98.0978       4 -97.9780       5 -98.0970
       6 -97.9854       7 -98.1783       8 -98.1270       9 -98.0244      10 -97.9854
      11 -98.0340      12 -97.3968      13 -97.9407      14 -97.9520      15 -97.9287
      16 -97.9612      17 -97.8965      18 -97.9792      19 -97.2522      20 -97.9708
      21 -97.3908      22 -97.8344      23 -97.9029      24 -98.0595      25 -98.0148
      26 -97.9660      27 -98.0650      28 -97.3776      29 -97.6175      30 -97.9036
      31 -98.0352      32 -97.9747      33 -98.0688      34 -97.9922      35 -98.1581
      36 -98.1638      37 -98.0504      38 -98.0564      39 -97.4291      40 -98.0492
      41 -97.9956      42 -98.1230      43 -98.0185      44 -98.1801      45 -98.0105
      46 -98.1715      47 -97.4131      48 -98.0113      49 -97.9217      50 -98.1617
      51 -98.1228      52 -97.9374      53 -98.0816      54 -15.5738      55 -15.4487
      56 -15.4348      57 -15.5147      58 -15.6346      59 -15.4867      60 -15.4844
      61 -15.5301      62 -54.7315      63 -54.7269      64 -54.7813      65 -54.8161
      66 -54.9160      67 -54.6789      68 -77.5094      69 -77.6158      70 -77.4989
      71 -77.5030      72 -47.9439      73 -47.9212      74 -47.8091      75 -47.6861
      76 -47.8603      77 -47.8982      78 -47.9122      79 -47.8620      80 -47.9890
      81 -47.9924      82 -48.0989      83 -47.9060      84 -47.9462      85 -47.8269
      86 -48.0189      87 -47.9429      88 -47.9201      89 -47.9802
```

Here p = −0.652, and C = −0.159 V with a scatter of 0.057 V, so the correction is 0.087 − 0.4506 × (0.348)² + 0.4506 × (−0.652)² − (−0.652)(−0.159) − (−1)(0.069) = +0.190 eV. Charge 0 then relaxes by (−1691.5512 + (0.190)) − (−1691.8991 + (0.000)) = 0.54 eV. At these atoms the electron is spread widely enough to count as a band's, so the defect's own relaxation energy may be larger than this.

The level is the difference of the two formation energies, 2.37 − (−0.44) = 2.80 eV above the valence band. Charge 0 is never the lowest, so it is metastable. A carrier spread out at the other charge's atoms, so the marked energies may be only bounds, with no band shape.

| The carrier comes from or goes to the | Zero-phonon line (eV) | Absorption (eV) | Emission (eV) | Width at 300 K (eV) |
|---|---|---|---|---|
| conduction band | 3.55 − 2.80 = 0.75 | 0.75 + 1.57 = 2.32 ± 0.04 | 0.75 − 0.54 = 0.21 ± 0.06 or less |  |
| valence band | 2.80 | 2.80 + 0.54 = 3.34 ± 0.06 or more | 2.80 − 1.57 = 1.23 ± 0.04 |  |

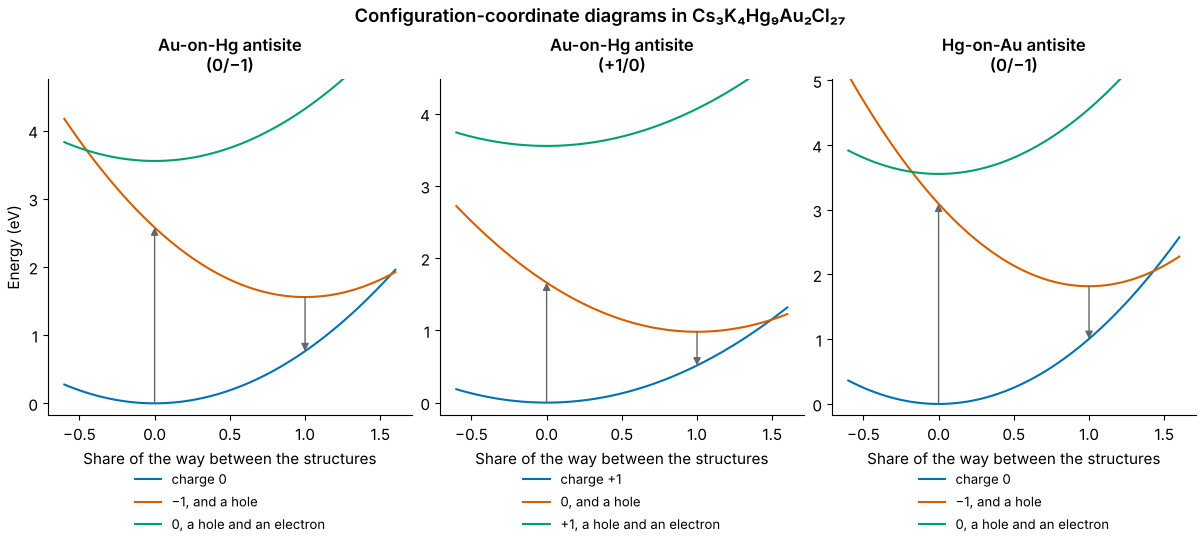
For three transitions that have a band shape, each charge state's energy along the straight line between the two relaxed structures, drawn as a parabola through its two calculated points. The arrow up is absorption of an electron from the valence band into the defect, and any arrow down is emission as a hole is caught. The green curve is the blue one raised by the gap.

### Limits

Only two points fix each parabola, so a large change of structure is described roughly. No transition's strength was calculated, nor the rate at which it would pass without light, so these are where bands would lie and not how bright they would be. An absorption above the gap would be hidden by the crystal's own. The error bars leave out the cell's size and the functional.
